# Simulated properties of SrCuHg3Au2I12, polymorph S455

The nominal charges in SrCuHg3Au2I12 are Sr +2, Cu +2, Hg +2, Au +1 and I -1. A structure search gave the polymorphs and their orderings their names. “The learned potential” is the interatomic potential of that search. PET-MAD and PET-OMat are open learned potentials, and are named wherever they're used. Our DFT code, like VASP, is a plane-wave DFT code. These logs supplement a report on the compound, whose other calculations supply the inputs that aren't derived here.

S455, an ordered state, as relaxed in r²SCAN+rVV10 with no U, in fractional coordinates:
P1; a 4.365, b 8.269, c 20.537, α 99.7, β 94.2, γ 98.0
Sr 0.020 0.540 0.992
Cu 0.623 0.666 0.148
Hg 0.547 0.783 0.642
Hg 0.281 0.190 0.814
Hg 0.972 0.478 0.477
Au 0.296 0.108 0.332
Au 0.529 0.940 0.223
I 0.198 0.862 0.543
I 0.768 0.041 0.405
I 0.616 0.848 0.058
I 0.940 0.113 0.913
I 0.478 0.562 0.875
I 0.514 0.364 0.081
I 0.987 0.726 0.730
I 0.975 0.192 0.229
I 0.330 0.378 0.569
I 0.568 0.519 0.380
I 0.664 0.195 0.717
I 0.131 0.672 0.227
Sr has 7 I at 3.25–3.59 Å; Cu has 4 I at 2.57–2.79 Å; Hg has 2 or 3 I at 2.66–3.17 Å (uncounted ones from 3.22); Au has 2 or 3 I at 2.63–2.88 Å.
By those neighbours, the Sr polyhedra share faces with one another and form chains; the Cu polyhedra share corners with one another and form chains; the Hg polyhedra share corners with one another and form isolated groups and chains; the Au polyhedra share corners with one another and form chains. All the bonds between cations and anions together form isolated groups and chains.

A calculation below may use another cell or other axes, or relax the structure again.

## Magnetism of SrCuHg3Au2I12, polymorph S455

These runs look for the magnetic ground state. They fix a Hubbard U, try several fillings of the open shells, and go on to compare spin orders where there are any to compare.

Starting structure, polymorph S455, as r²SCAN+rVV10 relaxed it
atoms  volume (Å³ an atom)
19     37.902

Our DFT code, linear response in r²SCAN+U, polymorph S455, in a first state, with U in = Cu 4.0 eV, cell repeated 2×1×1
Crystal: 38 atoms, lattice volume = 1440.260 Å³
Cu (atom 0 and its equivalents): n₀ = 9.8813, χ₀ = -0.0618 eV⁻¹, χ = -0.0325 eV⁻¹, U = 14.525 eV

Mean energy of the shell's filled levels (eV), polymorph S455, and the U at which r²SCAN+U meets HSE06: U in + (HSE06 − at U in) / (at U in + 1 − at U in)
element  measured from                      HSE06  at U in  at U in + 1  U (eV)
Cu       the mean of the filled I p levels  -0.61  -0.918   -1.281       3.15

U by element, polymorph S455. The U used comes from the state before the last search, as the mean over that element's sites, and the last column is how far it moves when recalculated in that search's lowest state
element  U used (eV)  from              change (eV)
Cu       3.15         matched to HSE06  no usable value

Occupation-matrix control in r²SCAN+U, polymorph S455, Cu with 10 electrons: 1 of 1 starts converged (the shell has 1 high-spin filling), and the lowest 1 are listed. Heights are counted from the state that the search began with, which lies below them all
start                                     above lowest (eV an ion)  gap (eV)  moments (μB)
↑ z2 xz yz x2-y2 xy, ↓ z2 xz yz x2-y2 xy  0.0035                    0.00      Cu +0.00

Our DFT code, U-ramping in r²SCAN+U, polymorph S455 (some columns)
ramp step   1: up U = 0.0000 eV  F+E_penalty+E_count = -168342.42260858 eV  (n_scf = 24, accepted)
ramp step   2: up U = 0.2500 eV  F+E_penalty+E_count = -168342.39954781 eV  (n_scf = 12, accepted)
ramp step   3: up U = 0.5000 eV  F+E_penalty+E_count = -168342.37714804 eV  (n_scf = 12, accepted)
ramp step   4: up U = 1.0000 eV  F+E_penalty+E_count = -168342.33428918 eV  (n_scf = 13, accepted)
ramp step   5: up U = 1.5000 eV  F+E_penalty+E_count = -168342.29393853 eV  (n_scf = 12, accepted)
ramp step   6: up U = 2.2500 eV  F+E_penalty+E_count = -168342.23787535 eV  (n_scf = 13, accepted)
ramp step   7: up U = 3.0000 eV  F+E_penalty+E_count = -168342.18679226 eV  (n_scf = 12, accepted)
ramp step   8: up U = 3.1500 eV  F+E_penalty+E_count = -168342.17713340 eV  (n_scf = 10, accepted)

The routes to the ground state at that U, polymorph S455. Each is named for its start, which the run is free to leave. The fillings tried have the nominal charge's count of electrons, or one within an electron of it. Where none of them beat the state that the search began with, an element's lowest filling is that state's
route                          E (eV)         gap (eV)  moments (μB)
lowest of all                  -168342.17505  0.0       Cu +0.03
each element's lowest filling  -168342.17505  0.0       Cu +0.03
Our code's search              -168342.17505  0.0       Cu +0.03
U-ramping                      -168342.17505  0.0       Cu +0.03

### Limits

An order is the lowest only among the collinear ones that were tried, and on the one state of the open shells that they started from. Any temperature is for classical spins with fitted couplings. For an open f shell that isn't half filled, those leave out the shell's large anisotropy, and the temperature is no prediction.

## Charges and bonding of SrCuHg3Au2I12 in polymorph S455

It is one ordered structure, in space group P1.

Bader's analysis divides space at the surfaces across which the electron density has no gradient, so that each nucleus has a basin. The basins were found in the density of all electrons, rebuilt from the projector-augmented waves, with the weights of Yu and Trinkle in critic2. The smooth valence density was then added up in them, since a grid can't resolve the cusps at the nuclei.

The cell has 19 atoms, and these vectors in Å, which fix the axes x, y and z and all fractional coordinates: a₁ = (4.3654, -0.0031, -0.0025); a₂ = (-1.1453, 8.1891, -0.0037); a₃ = (-1.4973, -3.6829, 20.1487). The density is that of r²SCAN+rVV10 in VASP at 600 eV, on an 8×4×2 mesh of k-points, and is tabulated on a grid of 64×120×300 points.

```
       N       E                     dE             d eps       ncg     rms          rms(c)
DAV:   1    -0.579886805748E+03   -0.57989E+03   -0.16075E+01 13965   0.494E+01    0.332E+01
DAV:   2    -0.628107247224E+03   -0.48220E+02   -0.12146E+03 13440   0.132E+02    0.165E+02
DAV:   3    -0.618086265188E+03    0.10021E+02   -0.56176E+01 13380   0.233E+01    0.110E+02
DAV:   4    -0.586996978393E+03    0.31089E+02   -0.57703E+01 13815   0.263E+01    0.285E+01
DAV:   5    -0.579316048435E+03    0.76809E+01   -0.14680E+01 14280   0.239E+01    0.102E+01
DAV:   6    -0.577667521286E+03    0.16485E+01   -0.42492E+00 15765   0.110E+01    0.730E+00
DAV:   7    -0.576601413141E+03    0.10661E+01   -0.15375E+00 15780   0.136E+01    0.551E+00
DAV:   8    -0.576126218008E+03    0.47520E+00   -0.14244E+00 16440   0.143E+01    0.399E+00
DAV:   9    -0.576106574532E+03    0.19643E-01   -0.65506E-01 14880   0.618E+00    0.295E+00
DAV:  10    -0.576109779618E+03   -0.32051E-02   -0.98647E-02 13245   0.189E+00    0.210E+00
DAV:  11    -0.576110064890E+03   -0.28527E-03   -0.15153E-02 14400   0.848E-01    0.165E+00
DAV:  12    -0.576108292923E+03    0.17720E-02   -0.45363E-03 15285   0.787E-01    0.976E-01
DAV:  13    -0.576107452731E+03    0.84019E-03   -0.33241E-03 14040   0.663E-01    0.775E-01
DAV:  14    -0.576107460300E+03   -0.75691E-05   -0.12089E-03 13485   0.247E-01    0.650E-01
DAV:  15    -0.576107514944E+03   -0.54644E-04   -0.37419E-04 15210   0.218E-01    0.626E-01
DAV:  16    -0.576107125533E+03    0.38941E-03   -0.97360E-04 13080   0.297E-01    0.508E-01
DAV:  17    -0.576106800721E+03    0.32481E-03   -0.58894E-04 15075   0.233E-01    0.372E-01
DAV:  18    -0.576106649742E+03    0.15098E-03   -0.34721E-04 13020   0.151E-01    0.314E-01
DAV:  19    -0.576106605078E+03    0.44663E-04   -0.10051E-04 11625   0.428E-02    0.271E-01
DAV:  20    -0.576106530120E+03    0.74958E-04   -0.34799E-05  8625   0.569E-02    0.219E-01
DAV:  21    -0.576106442556E+03    0.87564E-04   -0.17365E-04 14205   0.119E-01    0.118E-01
DAV:  22    -0.576106416819E+03    0.25737E-04   -0.14883E-04 12780   0.766E-02    0.489E-02
DAV:  23    -0.576106418045E+03   -0.12262E-05   -0.69679E-05 12525   0.384E-02    0.252E-02
DAV:  24    -0.576106418753E+03   -0.70755E-06   -0.86701E-06  7185   0.141E-02
   1 F= -.57610642E+03 E0= -.57609299E+03  d E =-.268503E-01
```

This is critic2's table, with the atoms in order of atomic number. Volumes are in bohr³, each of 0.14818 Å³. The last column has the valence electrons in each basin, and the columns cp, ncp and mult, which label the sites, aren't used. Nor are Pop and Lap, the sums of the whole density and its Laplacian, which the cusps spoil.

```
* Integrated atomic properties
# Integrable properties 1 to 4
# Id   cp   ncp   Name  Z   mult     Volume            Pop             Lap          electrons
  1    1    1      Cu   29  --   1.00677647E+02  2.80219457E+01 -1.87636876E-01  1.05930952E+01
  2    2    2      Sr   38  --   1.40242707E+02  3.49049891E+01 -6.58018356E-03  8.46431221E+00
  3    3    3      I    53  --   3.12039622E+02  5.11370305E+01  1.90425686E+00  7.23415988E+00
  4    4    4      I    53  --   2.87294349E+02  5.16382659E+01  3.54261193E-02  7.09268113E+00
  5    5    5      I    53  --   3.33047064E+02  5.12028321E+01  2.77646553E-01  7.52228797E+00
  6    6    6      I    53  --   3.46937565E+02  5.15847297E+01  1.24522639E-01  7.32981644E+00
  7    7    7      I    53  --   3.47468511E+02  5.10543259E+01  1.79899334E-01  7.62774497E+00
  8    8    8      I    53  --   3.26752737E+02  5.18673663E+01  6.88009367E-02  7.58458699E+00
  9    9    9      I    53  --   3.22190673E+02  7.03085170E+01  2.45944997E+00  7.21347686E+00
  10   10   10     I    53  --   2.69250025E+02  5.13713012E+01 -1.31757516E+00  7.01036238E+00
  11   11   11     I    53  --   3.18455616E+02  5.12438410E+01  3.03318786E-01  7.22375452E+00
  12   12   12     I    53  --   3.07854208E+02  5.19479186E+01 -6.16077991E-01  7.21973672E+00
  13   13   13     I    53  --   3.15701883E+02  5.12294314E+01 -3.96184152E+00  7.22659569E+00
  14   14   14     I    53  --   2.70568705E+02  5.10463172E+01 -2.78515505E-01  7.15239881E+00
  15   15   15     Au   79  --   1.67595801E+02  7.79889933E+01  4.89875191E-01  1.89151759E+01
  16   16   16     Au   79  --   1.64022583E+02  8.55746418E+01  1.16077036E+00  1.89552011E+01
  17   17   17     Hg   80  --   1.75366697E+02  8.70343266E+01 -4.90199450E-01  1.95470575E+01
  18   18   18     Hg   80  --   1.78907859E+02  7.83324065E+01 -8.75069125E-02  1.95330751E+01
  19   19   19     Hg   80  --   1.75303766E+02  8.01243010E+01 -5.80331556E-02  1.95544798E+01
------------------------------------------------------------------------------------------------
  Sum                            4.85967802E+03  1.10761348E+03 -6.68329975E-12  2.02999999E+02
```

critic2 took 4.6 s, reading the grids included, with 16 threads (AMD EPYC).

The basins hold 203.000 of the cell's 203 valence electrons, and fill 720.13 of its 720.13 Å³. An atom's charge is the valence count that the calculation gives it, less the electrons N in its basin. Its radius is that of a sphere of the basin's volume.

| Site | Atoms | Fractional position | Valence | N | Charge (e) | Volume (Å³) | Radius (Å) |
| --- | --- | --- | --- | --- | --- | --- | --- |
| Sr | 1 | 0.020 0.540 0.992 | 10 | 8.464 | +1.536 | 20.78 | 1.71 |
| Cu | 1 | 0.623 0.666 0.148 | 11 | 10.593 | +0.407 | 14.92 | 1.53 |
| Hg1 | 1 | 0.547 0.783 0.642 | 20 | 19.547 | +0.453 | 25.99 | 1.84 |
| Hg2 | 1 | 0.281 0.190 0.814 | 20 | 19.533 | +0.467 | 26.51 | 1.85 |
| Hg3 | 1 | 0.972 0.478 0.477 | 20 | 19.555 | +0.445 | 25.98 | 1.84 |
| Au1 | 1 | 0.296 0.108 0.332 | 19 | 18.915 | +0.085 | 24.84 | 1.81 |
| Au2 | 1 | 0.529 0.940 0.223 | 19 | 18.955 | +0.045 | 24.31 | 1.80 |
| I1 | 1 | 0.198 0.862 0.543 | 7 | 7.234 | -0.234 | 46.24 | 2.23 |
| I2 | 1 | 0.768 0.041 0.405 | 7 | 7.093 | -0.093 | 42.57 | 2.17 |
| I3 | 1 | 0.616 0.848 0.058 | 7 | 7.522 | -0.522 | 49.35 | 2.28 |
| I4 | 1 | 0.940 0.113 0.913 | 7 | 7.330 | -0.330 | 51.41 | 2.31 |
| I5 | 1 | 0.478 0.562 0.875 | 7 | 7.628 | -0.628 | 51.49 | 2.31 |
| I6 | 1 | 0.514 0.364 0.081 | 7 | 7.585 | -0.585 | 48.42 | 2.26 |
| I7 | 1 | 0.987 0.726 0.730 | 7 | 7.213 | -0.213 | 47.74 | 2.25 |
| I8 | 1 | 0.975 0.192 0.229 | 7 | 7.010 | -0.010 | 39.90 | 2.12 |
| I9 | 1 | 0.330 0.378 0.569 | 7 | 7.224 | -0.224 | 47.19 | 2.24 |
| I10 | 1 | 0.568 0.519 0.380 | 7 | 7.220 | -0.220 | 45.62 | 2.22 |
| I11 | 1 | 0.663 0.195 0.717 | 7 | 7.227 | -0.227 | 46.78 | 2.24 |
| I12 | 1 | 0.131 0.672 0.227 | 7 | 7.152 | -0.152 | 40.09 | 2.12 |

For an error bar the charges were found again in r²SCAN with lighter settings: 500 eV, a 6×3×1 mesh, a grid of 54×100×250 points and no rVV10.

```
* Integrated atomic properties
# Integrable properties 1 to 4
# Id   cp   ncp   Name  Z   mult     Volume            Pop             Lap          electrons
  1    1    1      Cu   29  --   1.00435077E+02  2.74416741E+01  1.34600796E+00  1.05860258E+01
  2    2    2      Sr   38  --   1.40396045E+02  7.11634804E+01 -3.23634005E+00  8.46233393E+00
  3    3    3      I    53  --   3.12055327E+02  5.05369122E+01  1.99743903E-01  7.23603078E+00
  4    4    4      I    53  --   2.87360899E+02  5.11253566E+01 -4.84599458E-01  7.09542647E+00
  5    5    5      I    53  --   3.33019672E+02  5.09837097E+01  6.23849600E-01  7.52488088E+00
  6    6    6      I    53  --   3.47019835E+02  5.21815799E+01  1.04496504E+00  7.33155526E+00
  7    7    7      I    53  --   3.47434805E+02  5.21308777E+01  5.56545053E-01  7.62960478E+00
  8    8    8      I    53  --   3.26763455E+02  5.05891212E+01 -1.62894117E-01  7.58698900E+00
  9    9    9      I    53  --   3.22223396E+02  4.95026401E+01 -1.81018578E-01  7.21533225E+00
  10   10   10     I    53  --   2.69303948E+02  5.04954104E+01  1.31367975E+00  7.01111326E+00
  11   11   11     I    53  --   3.18362703E+02  5.43188192E+01 -1.85736356E+00  7.22203736E+00
  12   12   12     I    53  --   3.07877159E+02  5.33876333E+01  1.52890168E-01  7.22111189E+00
  13   13   13     I    53  --   3.15754730E+02  5.06197680E+01  9.47588982E-01  7.22866725E+00
  14   14   14     I    53  --   2.70744017E+02  5.51353579E+01 -1.36843517E+00  7.15626823E+00
  15   15   15     Au   79  --   1.67614541E+02  1.02436195E+02  1.09723633E+00  1.89140251E+01
  16   16   16     Au   79  --   1.63981985E+02  7.42741184E+01 -3.83055135E-01  1.89547437E+01
  17   17   17     Hg   80  --   1.75307102E+02  7.22701059E+01  1.63564727E-01  1.95439959E+01
  18   18   18     Hg   80  --   1.78821301E+02  7.64544542E+01 -1.61299066E-01  1.95294691E+01
  19   19   19     Hg   80  --   1.75202020E+02  7.23900175E+01  3.88933609E-01  1.95503925E+01
------------------------------------------------------------------------------------------------
  Sum                            4.85967802E+03  1.11743723E+03 -3.41595086E-11  2.03000003E+02
```

critic2 took 3.5 s, reading the grids included, with 16 threads (Intel(R) Xeon(R) Processor).

The error bar is the size of the change in each element's mean. It covers the settings, but neither the functional nor the choice of how to divide space.

| Element | First run (e) | Lighter settings (e) | ± |
| --- | --- | --- | --- |
| Sr | +1.536 | +1.538 | 0.002 |
| Cu | +0.407 | +0.414 | 0.007 |
| Hg | +0.455 | +0.459 | 0.004 |
| Au | +0.065 | +0.066 | 0.001 |
| I | -0.286 | -0.288 | 0.002 |

Hirshfeld's rule divides space otherwise. It shares the density at each point among the atoms in proportion to their free, neutral densities, and usually gives smaller charges. Here it was applied to the smooth valence density of the first run.

```
* Integrated atomic properties
# Integrable properties 1 to 4
# Id   cp   ncp   Name  Z   mult     Volume            Pop             Lap          electrons
  1    1    1      Cu   29  --   1.21850231E+02  2.83270065E+01 -3.62304478E-01  1.08800484E+01
  2    2    2      Sr   38  --   2.95392055E+02  3.62674970E+01  2.37030837E+00  9.77367942E+00
  3    3    3      I    53  --   3.00172401E+02  5.10423153E+01  1.46078074E-01  7.15011640E+00
  4    4    4      I    53  --   2.82949944E+02  5.16206380E+01  3.94337762E-01  7.08901186E+00
  5    5    5      I    53  --   2.88384570E+02  5.07822418E+01 -4.15205902E-01  7.12181249E+00
  6    6    6      I    53  --   3.13511179E+02  5.13547028E+01 -1.67360028E-01  7.11391808E+00
  7    7    7      I    53  --   2.94361225E+02  5.05918477E+01 -6.51236732E-01  7.18512724E+00
  8    8    8      I    53  --   2.83473066E+02  5.14083691E+01 -5.13740937E-01  7.14647941E+00
  9    9    9      I    53  --   3.10687800E+02  7.02217775E+01  1.59741810E-01  7.13790280E+00
  10   10   10     I    53  --   2.67014543E+02  5.13738016E+01  5.17156940E-01  7.03071774E+00
  11   11   11     I    53  --   3.07339149E+02  5.11605500E+01  1.59666460E-01  7.15128349E+00
  12   12   12     I    53  --   2.96599673E+02  5.18638971E+01  1.73698900E-01  7.14674738E+00
  13   13   13     I    53  --   3.04045708E+02  5.11226469E+01  1.31941359E-01  7.13065217E+00
  14   14   14     I    53  --   2.58874686E+02  5.09130304E+01  3.60381213E-01  7.03766283E+00
  15   15   15     Au   79  --   1.72545206E+02  7.79946360E+01 -6.62262225E-01  1.88985675E+01
  16   16   16     Au   79  --   1.67037804E+02  8.55375571E+01 -6.64993256E-01  1.88966774E+01
  17   17   17     Hg   80  --   1.98095848E+02  8.72209173E+01 -2.99870787E-01  1.97119800E+01
  18   18   18     Hg   80  --   2.00561464E+02  7.85071507E+01 -3.59127157E-01  1.96865738E+01
  19   19   19     Hg   80  --   1.96781468E+02  8.03028981E+01 -3.17209380E-01  1.97110408E+01
------------------------------------------------------------------------------------------------
  Sum                            4.85967802E+03  1.10761348E+03  2.62660621E-09  2.02999999E+02
```

critic2 took 6.7 s, reading the grids included, with 16 threads (AMD EPYC).

| Element | Valence | Mean N | Hirshfeld charge (e) | Bader charge (e) |
| --- | --- | --- | --- | --- |
| Sr | 10 | 9.774 | +0.226 | +1.536 |
| Cu | 11 | 10.880 | +0.120 | +0.407 |
| Hg | 20 | 19.703 | +0.297 | +0.455 |
| Au | 19 | 18.898 | +0.102 | +0.065 |
| I | 7 | 7.120 | -0.120 | -0.286 |

The nominal charges are oxidation states that were assumed with the composition, and not calculated, so they need not be this structure's. Against them the mean Bader charges are Sr +1.54 for +2 (77%), Cu +0.41 for +2 (20%), Hg +0.46 for +2 (23%), Au +0.06 for +1 (6%) and I -0.29 for -1 (29%).

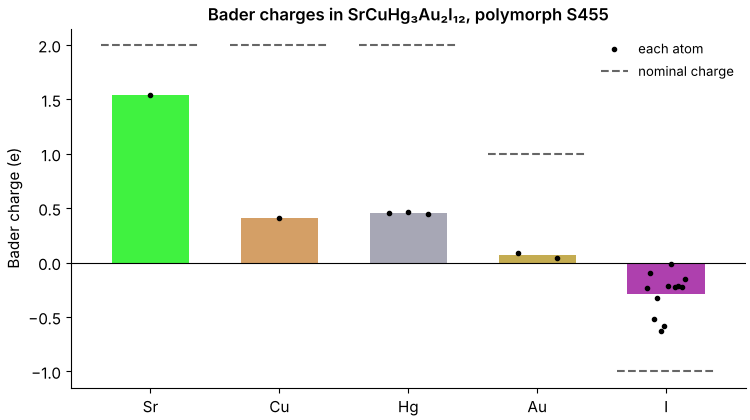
The Bader charge of each atom (dots) and each element's mean (bars), with the assumed nominal charges (dashed).

Neighbours are pairs with no third atom in the sphere that they span, and within 1.2 times either atom's nearest distance, with each distance scaled by the two covalent radii. A contact with under a fifth of the density of the densest one between the same elements is left out, as is one whose line dips twice. Along each pair's straight line the density of all electrons was interpolated, and its least value found. That lies close to the bond critical point of an unbent bond. It is low where closed shells touch, and higher where electrons are shared. Its place divides the distance into two radii.

| Pair | Distance (Å) | In the cell | Least density (e/Å³) | First radius (Å) | Second radius (Å) |
| --- | --- | --- | --- | --- | --- |
| Au2–I8 | 2.631 | 1 | 0.521 | 1.29 | 1.34 |
| Au2–I12 | 2.634 | 1 | 0.514 | 1.29 | 1.34 |
| Au1–I2 | 2.639 | 1 | 0.512 | 1.29 | 1.35 |
| Au1–I8 | 2.689 | 1 | 0.470 | 1.29 | 1.40 |
| Au1–I2 | 2.882 | 1 | 0.329 | 1.38 | 1.50 |
| Hg3–I9 | 2.661 | 1 | 0.499 | 1.30 | 1.36 |
| Hg3–I10 | 2.668 | 1 | 0.491 | 1.31 | 1.36 |
| Hg1–I7 | 2.675 | 1 | 0.486 | 1.31 | 1.36 |
| Hg1–I1 | 2.690 | 1 | 0.473 | 1.32 | 1.37 |
| Hg2–I11 | 2.698 | 1 | 0.465 | 1.32 | 1.38 |
| Hg2–I4 | 2.700 | 1 | 0.463 | 1.32 | 1.38 |
| Hg2–I5 | 3.095 | 1 | 0.221 | 1.45 | 1.64 |
| Hg1–I7 | 3.169 | 1 | 0.194 | 1.49 | 1.68 |
| Hg3–I1 | 3.222 | 1 | 0.177 | 1.51 | 1.71 |
| Au1–Au2 | 2.766 | 1 | 0.350 | 1.38 | 1.38 |
| Cu–I3 | 2.569 | 1 | 0.398 | 1.13 | 1.44 |
| Cu–I6 | 2.602 | 1 | 0.376 | 1.12 | 1.48 |
| Cu–I12 | 2.643 | 1 | 0.346 | 1.14 | 1.51 |
| Cu–I12 | 2.788 | 1 | 0.266 | 1.20 | 1.59 |
| Cu–Au2 | 2.614 | 1 | 0.324 | 1.18 | 1.44 |
| Sr–I5 | 3.248 | 1 | 0.148 | 1.46 | 1.79 |
| Sr–I5 | 3.292 | 1 | 0.135 | 1.48 | 1.81 |
| Sr–I6 | 3.312 | 1 | 0.130 | 1.49 | 1.82 |
| Sr–I6 | 3.367 | 1 | 0.117 | 1.48 | 1.89 |
| Sr–I3 | 3.403 | 1 | 0.109 | 1.50 | 1.91 |
| Sr–I3 | 3.451 | 1 | 0.099 | 1.52 | 1.93 |
| Sr–I4 | 3.588 | 1 | 0.076 | 1.58 | 2.01 |
| Sr–Sr | 4.365 | 1 | 0.032 | 2.18 | 2.18 |

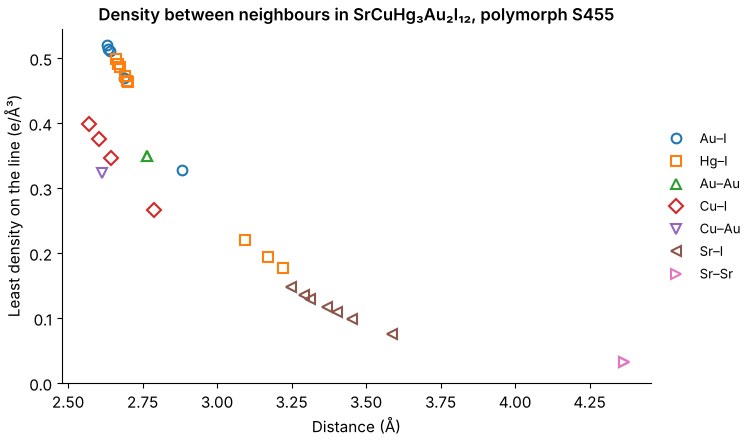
The least electron density on the straight line between each pair of neighbours, against their distance.

This is the density in e/Å³ along the densest contact of each pair of elements, against the share of the way from the first atom to the second.

| Share | Au–I, 2.63 Å | Hg–I, 2.66 Å | Au–Au, 2.77 Å | Cu–I, 2.57 Å | Cu–Au, 2.61 Å | Sr–I, 3.25 Å | Sr–Sr, 4.37 Å |
| --- | --- | --- | --- | --- | --- | --- | --- |
| 0.15 | 25.8 | 25.3 | 21.7 | 20.7 | 19.1 | 5.42 | 2.61 |
| 0.20 | 10.7 | 10.9 | 9.18 | 7.09 | 6.46 | 2.66 | 1.03 |
| 0.25 | 4.84 | 4.81 | 4.1 | 2.49 | 2.29 | 1.38 | 0.345 |
| 0.30 | 2.22 | 2.15 | 1.89 | 1.04 | 0.975 | 0.648 | 0.117 |
| 0.35 | 1.13 | 1.09 | 0.962 | 0.571 | 0.527 | 0.307 | 0.0525 |
| 0.40 | 0.699 | 0.674 | 0.562 | 0.421 | 0.365 | 0.176 | 0.0364 |
| 0.45 | 0.545 | 0.524 | 0.396 | 0.401 | 0.324 | 0.148 | 0.0328 |
| 0.50 | 0.524 | 0.501 | 0.35 | 0.448 | 0.352 | 0.175 | 0.0324 |
| 0.55 | 0.583 | 0.552 | 0.391 | 0.545 | 0.455 | 0.242 | 0.0327 |
| 0.60 | 0.714 | 0.67 | 0.551 | 0.707 | 0.698 | 0.354 | 0.0362 |
| 0.65 | 0.951 | 0.891 | 0.944 | 0.981 | 1.23 | 0.528 | 0.0524 |
| 0.70 | 1.49 | 1.4 | 1.87 | 1.61 | 2.42 | 0.801 | 0.117 |
| 0.75 | 3.24 | 3.05 | 4.07 | 3.63 | 5.13 | 1.36 | 0.346 |
| 0.80 | 9.59 | 9.1 | 9.13 | 10.7 | 11 | 3.45 | 1.03 |
| 0.85 | 26.9 | 26.2 | 21.7 | 28.6 | 26.3 | 13.4 | 2.6 |

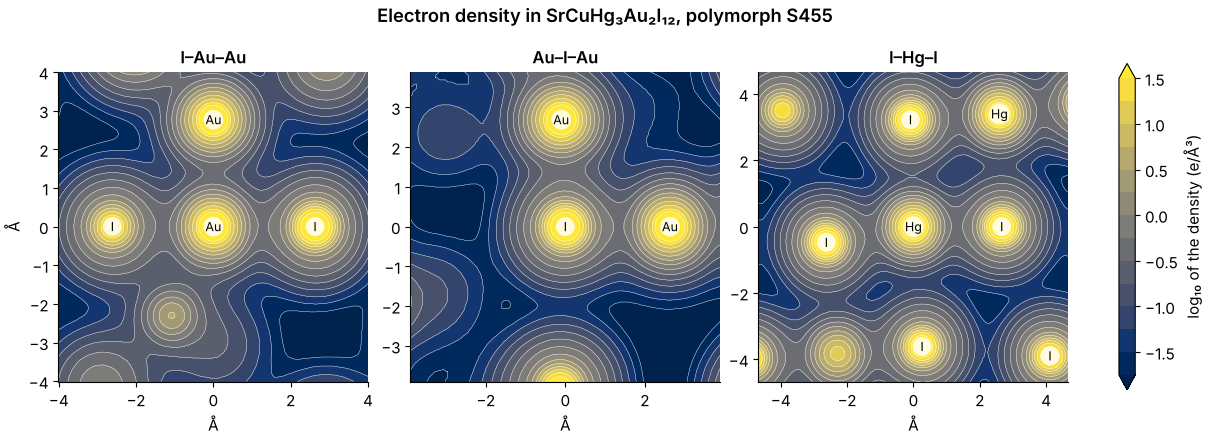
The density of all electrons in planes through I–Au–Au, Au–I–Au and I–Hg–I, with contours a quarter of a decade apart. Atoms within 0.35 Å of a plane are labelled.

The electron localisation function, ELF, is near 1 where electrons pair, 0.5 in a uniform gas, and near 0 between closed shells. It was found from the smooth valence orbitals on a grid of 28×50×126 points, so it is only qualitative near a nucleus, and means nothing inside the cores. These are its values along the same lines.

| Share | Au–I | Hg–I | Au–Au | Cu–I | Cu–Au | Sr–I | Sr–Sr |
| --- | --- | --- | --- | --- | --- | --- | --- |
| 0.25 | 0.53 | 0.51 | 0.55 | 0.15 | 0.17 | 0.86 | 0.57 |
| 0.30 | 0.41 | 0.40 | 0.45 | 0.17 | 0.20 | 0.72 | 0.13 |
| 0.35 | 0.29 | 0.30 | 0.36 | 0.15 | 0.18 | 0.34 | 0.03 |
| 0.40 | 0.24 | 0.26 | 0.29 | 0.20 | 0.19 | 0.11 | 0.02 |
| 0.45 | 0.31 | 0.34 | 0.25 | 0.39 | 0.24 | 0.12 | 0.03 |
| 0.50 | 0.50 | 0.52 | 0.23 | 0.61 | 0.27 | 0.40 | 0.04 |
| 0.55 | 0.69 | 0.68 | 0.24 | 0.76 | 0.29 | 0.74 | 0.03 |
| 0.60 | 0.80 | 0.77 | 0.28 | 0.82 | 0.33 | 0.85 | 0.02 |
| 0.65 | 0.83 | 0.79 | 0.35 | 0.83 | 0.40 | 0.88 | 0.03 |
| 0.70 | 0.82 | 0.77 | 0.44 | 0.81 | 0.49 | 0.89 | 0.13 |
| 0.75 | 0.78 | 0.72 | 0.54 | 0.76 | 0.57 | 0.87 | 0.58 |

| Pair | Mean ELF where the density is least |
| --- | --- |
| Au–I | 0.41 |
| Hg–I | 0.37 |
| Au–Au | 0.23 |
| Cu–I | 0.28 |
| Cu–Au | 0.24 |
| Sr–I | 0.09 |
| Sr–Sr | 0.04 |

Its maxima above 0.6 that lie over 0.45 Å from every nucleus mark bonding pairs, lone pairs, or the closed outer shell of an anion or a cation. One this close to a heavy atom can lie inside its core. In a void with almost no density the function is unreliable. Those over 0.5 Å beyond the nearest atom's covalent radius aren't listed. This is the highest beside each site.

| Nearest site | ELF | Fractional position | Distance (Å) | Next nearest | Its distance (Å) |
| --- | --- | --- | --- | --- | --- |
| I8 | 0.93 | 0.071 0.160 0.190 | 0.94 | Au2 | 2.97 |
| I2 | 0.93 | 0.750 0.920 0.397 | 0.98 | Au1 | 3.05 |
| I12 | 0.92 | 0.107 0.680 0.278 | 1.04 | Au2 | 3.05 |
| I7 | 0.92 | 0.964 0.600 0.722 | 1.02 | Hg1 | 3.07 |
| I11 | 0.92 | 0.643 0.300 0.706 | 0.95 | Hg2 | 3.01 |
| I9 | 0.92 | 0.179 0.320 0.595 | 1.01 | Hg3 | 3.07 |
| I1 | 0.92 | 0.357 0.900 0.516 | 0.97 | Hg1 | 3.02 |
| I4 | 0.92 | 0.036 0.020 0.929 | 1.01 | Hg2 | 3.11 |
| I10 | 0.92 | 0.714 0.560 0.349 | 1.00 | Hg3 | 3.01 |
| I3 | 0.91 | 0.714 0.960 0.071 | 0.95 | Cu | 3.11 |
| I6 | 0.91 | 0.500 0.280 0.111 | 1.00 | Cu | 3.12 |
| I5 | 0.90 | 0.536 0.620 0.841 | 0.93 | I7 | 3.27 |
| Sr | 0.89 | 0.964 0.460 0.976 | 0.68 | I4 | 2.93 |
| Au1 | 0.64 | 0.393 0.080 0.333 | 0.51 | I2 | 2.22 |
| Au2 | 0.64 | 0.536 0.000 0.230 | 0.49 | I8 | 2.32 |

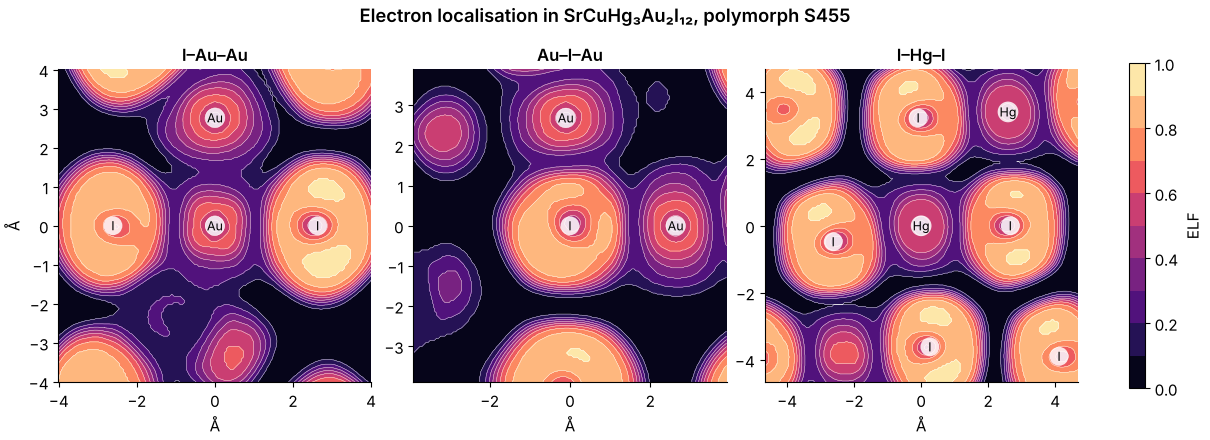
The electron localisation function of the valence electrons in planes through I–Au–Au, Au–I–Au and I–Hg–I. Atoms within 0.35 Å of a plane are labelled, and values inside their cores mean nothing. Any specks or ragged edges where the density is low are numerical noise.

VASP averages an electron's electrostatic energy in the smooth density over a small sphere round each nucleus. Between atoms of one element, a lower energy tends to bind the core electrons more tightly. It isn't a core level, which also feels exchange and correlation, and the true shape of the atom's own shells inside its sphere. So calculated core levels can split by more or less. These are VASP's values in eV, with the atoms in order of atomic number.

```
 average (electrostatic) potential at core
       1 -61.5897       2 -63.2663       3 -97.7908       4 -98.1473       5 -97.7474
       6 -97.7999       7 -97.3061       8 -97.6613       9 -97.7445      10 -98.5765
      11 -97.7532      12 -97.8747      13 -97.8556      14 -98.6246      15 -96.6589
      16 -96.8305      17 -98.0450      18 -98.0925      19 -98.1178
```

| Site | Energy at the core (eV) | Below the element's mean (eV) | Madelung potential of the Bader charges (V) | Of the nominal charges (V) |
| --- | --- | --- | --- | --- |
| Sr | -63.266 | 0.00 | -7.24 | -8.39 |
| Cu | -61.590 | 0.00 | -2.08 | -9.11 |
| Hg1 | -98.045 | -0.04 | -3.43 | -13.89 |
| Hg2 | -98.093 | +0.01 | -3.34 | -12.74 |
| Hg3 | -98.118 | +0.03 | -3.33 | -14.84 |
| Au1 | -96.659 | -0.09 | -1.13 | -8.79 |
| Au2 | -96.831 | +0.09 | -0.19 | -3.56 |
| I1 | -97.791 | -0.12 | +1.40 | +6.16 |
| I2 | -98.147 | +0.24 | -0.03 | +4.52 |
| I3 | -97.747 | -0.16 | +5.12 | +11.79 |
| I4 | -97.800 | -0.11 | +2.97 | +8.87 |
| I5 | -97.306 | -0.60 | +5.56 | +8.85 |
| I6 | -97.661 | -0.25 | +5.67 | +10.73 |
| I7 | -97.745 | -0.16 | +1.09 | +7.61 |
| I8 | -98.576 | +0.67 | -0.48 | +6.93 |
| I9 | -97.753 | -0.15 | +1.26 | +6.25 |
| I10 | -97.875 | -0.03 | +1.25 | +5.78 |
| I11 | -97.856 | -0.05 | +1.34 | +7.58 |
| I12 | -98.625 | +0.72 | +1.62 | +11.47 |

The Madelung potentials are Ewald sums over point charges at the other nuclei. A higher one binds electrons more tightly, but it leaves out the atom's own charge and the shapes of its neighbours, so it need not follow small shifts. Their energy, E = ½ Σ qV, is -0.76 eV per atom with the Bader charges and -5.97 with the nominal ones.

## Vibrations at the zone centre, in DFT: polymorph S455 of SrCuHg3Au2I12

### The relaxed cell

Frequencies are curvatures of the energy at its minimum, and a low one moves a lot with a small error in the structure. So the cell and the atoms were relaxed again with the settings that give the forces: r²SCAN+rVV10 in our DFT code, with projector-augmented waves up to 500 eV and a mesh of 8×5×2 k-points through Γ. All the runs here are without spin polarisation or spin–orbit coupling, so what follows holds for the unpolarised crystal only. Our DFT code's steps follow, between which the energy can also shift slightly as the basis follows the cell. The aim was forces under 0.004 eV/Å and stresses under 0.01 GPa.

| Step | Energy above the lowest (meV/atom) | Largest force component (eV/Å) | Pressure (GPa) |
| --- | --- | --- | --- |
| 1 | 0.815 | 0.0179 | -0.236 |
| 2 | 0.467 | 0.0547 | 0.139 |
| 3 | 0.138 | 0.0472 | 0.073 |
| 4 | 0.073 | 0.0164 | 0.016 |
| 5 | 0.056 | 0.0138 | -0.001 |
| 6 | 0.026 | 0.0076 | -0.015 |
| 7 | 0.011 | 0.0063 | -0.010 |
| 8 | 0.009 | 0.0066 | -0.005 |
| 9 | 0.002 | 0.0048 | 0.001 |
| 10 | 0.000 | 0.0031 | 0.001 |
| 11 | 0.000 | 0.0028 | 0.003 |
| 12 | 0.147 | 0.0027 | 0.000 |

The volume went from 37.902 to 37.102 Å³ per atom. The total energy at rest is -8857.8324 eV per atom, which compares only with runs of the same build and settings. The space group is P1 and the point group 1. The primitive cell that it returned, averaged over that symmetry, has these vectors, as rows in Å. They fix the Cartesian axes x, y and z of every tensor below:

```
 4.3474   0.0050   0.0107
-1.1369   8.1239  -0.0079
-1.4546  -3.6804  19.9555
```

| Atom | Fractional coordinates in the primitive cell |
| --- | --- |
| Cu1 | 0.61692 0.66439 0.14853 |
| Sr1 | 0.01836 0.53763 0.99178 |
| I1 | 0.19570 0.86337 0.54285 |
| I2 | 0.76496 0.04349 0.40656 |
| I3 | 0.61198 0.84824 0.05806 |
| I4 | 0.94056 0.10863 0.91204 |
| I5 | 0.47890 0.56088 0.87387 |
| I6 | 0.51074 0.36008 0.08137 |
| I7 | 0.99426 0.72537 0.73108 |
| I8 | 0.97176 0.19605 0.22873 |
| I9 | 0.33524 0.37841 0.56915 |
| I10 | 0.56584 0.52049 0.37920 |
| I11 | 0.67824 0.19447 0.71543 |
| I12 | 0.12606 0.67293 0.22847 |
| Au1 | 0.29131 0.11209 0.33284 |
| Au2 | 0.52279 0.94238 0.22269 |
| Hg1 | 0.54871 0.77977 0.64283 |
| Hg2 | 0.28643 0.18725 0.81307 |
| Hg3 | 0.97687 0.48063 0.47714 |

On the 8×5×2 k-mesh, r²SCAN+rVV10 gives this structure no gap. The levels are filled as a metal's, with a Gaussian smearing of 0.1 eV, and the frequencies can depend on both that width and the mesh. The response to an electric field wasn't calculated, as that is done here only for gaps above 0.3 eV.

### Displaced cells and force constants

Each atom that symmetry doesn't relate to an earlier one was moved by 0.015 Å, in as many directions as its site's symmetry needs, and in both senses unless symmetry turns one into the other. That takes 114 cells, where there would be 114 without symmetry. Our DFT code returned these energies in eV (at zero smearing) and forces along x, y and z in eV/Å, with the shifts in Å:

```
at rest; energy -168298.815042
Cu1 -0.00001 -0.00111 -0.00122
Sr1 -0.00020 -0.00006 0.00092
I1 -0.00063 -0.00257 -0.00125
I2 0.00161 -0.00117 0.00182
I3 0.00042 0.00047 -0.00016
I4 -0.00065 0.00018 0.00014
I5 0.00029 -0.00087 -0.00197
I6 -0.00053 -0.00011 0.00097
I7 0.00082 -0.00015 -0.00048
I8 0.00021 -0.00011 0.00066
I9 -0.00186 0.00229 -0.00143
I10 -0.00261 0.00236 -0.00135
I11 0.00209 0.00060 0.00274
I12 0.00031 -0.00038 0.00118
Au1 -0.00077 0.00017 -0.00119
Au2 -0.00008 0.00075 0.00053
Hg1 -0.00009 -0.00131 -0.00040
Hg2 -0.00094 0.00089 -0.00018
Hg3 0.00265 0.00013 0.00068

Cu1 moved by 0.01500 0.00002 0.00004; energy -168298.814880
Cu1 -0.02374 0.01148 -0.00394
Sr1 0.00085 -0.00070 0.00104
I1 -0.00067 -0.00255 -0.00132
I2 0.00194 -0.00106 0.00190
I3 -0.00131 -0.00143 0.00331
I4 -0.00039 0.00031 0.00019
I5 0.00033 -0.00077 -0.00205
I6 0.00070 -0.00030 0.00062
I7 0.00083 -0.00017 -0.00053
I8 -0.00041 -0.00075 0.00061
I9 -0.00191 0.00226 -0.00150
I10 -0.00305 0.00213 -0.00126
I11 0.00207 0.00060 0.00266
I12 0.01824 0.00098 0.00938
Au1 -0.00063 -0.00047 -0.00162
Au2 0.00539 -0.00932 -0.00782
Hg1 -0.00007 -0.00129 -0.00031
Hg2 -0.00099 0.00083 -0.00002
Hg3 0.00282 0.00022 0.00070

Cu1 moved by -0.01500 -0.00002 -0.00004; energy -168298.814855
Cu1 0.02297 -0.01364 -0.00067
Sr1 -0.00125 0.00055 0.00072
I1 -0.00059 -0.00260 -0.00118
I2 0.00129 -0.00127 0.00174
I3 0.00225 0.00209 -0.00333
I4 -0.00092 0.00005 0.00008
I5 0.00025 -0.00096 -0.00190
I6 -0.00180 0.00031 0.00142
I7 0.00081 -0.00014 -0.00043
I8 0.00083 0.00056 0.00072
I9 -0.00182 0.00232 -0.00135
I10 -0.00216 0.00258 -0.00144
I11 0.00210 0.00060 0.00281
I12 -0.01701 -0.00200 -0.00536
Au1 -0.00091 0.00080 -0.00074
Au2 -0.00551 0.01109 0.00904
Hg1 -0.00010 -0.00134 -0.00047
Hg2 -0.00089 0.00095 -0.00033
Hg3 0.00248 0.00005 0.00068

Cu1 moved by -0.00208 0.01486 -0.00001; energy -168298.814389
Cu1 0.01624 -0.08287 -0.01124
Sr1 -0.00049 -0.00649 0.00183
I1 -0.00059 -0.00263 -0.00111
I2 0.00095 -0.00137 0.00189
I3 0.00037 0.02706 -0.02678
I4 -0.00085 0.00047 -0.00062
I5 0.00032 -0.00007 -0.00173
I6 -0.00006 0.03570 0.01771
I7 0.00080 -0.00013 -0.00046
I8 0.00185 0.00160 0.00072
I9 -0.00184 0.00234 -0.00139
I10 -0.00261 0.00268 -0.00133
I11 0.00201 0.00076 0.00295
I12 -0.00668 -0.00081 -0.00136
Au1 -0.00114 0.00107 -0.00137
Au2 -0.00993 0.02386 0.02243
Hg1 -0.00013 -0.00136 -0.00057
Hg2 -0.00087 0.00013 -0.00025
Hg3 0.00266 0.00008 0.00068

Cu1 moved by 0.00208 -0.01486 0.00001; energy -168298.814453
Cu1 -0.01536 0.07978 0.01054
Sr1 0.00008 0.00633 0.00005
I1 -0.00067 -0.00252 -0.00140
I2 0.00227 -0.00096 0.00175
I3 0.00042 -0.02477 0.02491
I4 -0.00045 -0.00010 0.00088
I5 0.00025 -0.00164 -0.00220
I6 -0.00111 -0.03812 -0.01735
I7 0.00084 -0.00018 -0.00050
I8 -0.00143 -0.00181 0.00062
I9 -0.00189 0.00224 -0.00147
I10 -0.00260 0.00203 -0.00137
I11 0.00216 0.00044 0.00252
I12 0.00735 0.00013 0.00369
Au1 -0.00039 -0.00074 -0.00102
Au2 0.00897 -0.02067 -0.02005
Hg1 -0.00005 -0.00127 -0.00020
Hg2 -0.00102 0.00163 -0.00009
Hg3 0.00264 0.00019 0.00069

Cu1 moved by -0.00107 -0.00271 0.01471; energy -168298.814472
Cu1 -0.00199 0.00030 -0.07194
Sr1 -0.00047 0.00266 0.00386
I1 -0.00076 -0.00275 -0.00171
I2 0.00103 -0.00151 0.00186
I3 0.00133 -0.02915 0.02844
I4 -0.00035 0.00008 0.00008
I5 0.00025 -0.00079 -0.00285
I6 -0.00071 0.01376 0.01164
I7 0.00084 -0.00023 -0.00081
I8 0.00272 0.00015 0.00054
I9 -0.00192 0.00217 -0.00188
I10 -0.00274 0.00259 -0.00203
I11 0.00205 0.00053 0.00205
I12 0.00548 -0.00881 0.02001
Au1 -0.00158 0.00164 -0.00041
Au2 -0.00516 0.01911 0.00992
Hg1 0.00003 -0.00111 0.00053
Hg2 -0.00115 0.00113 0.00093
Hg3 0.00307 0.00024 0.00176

Cu1 moved by 0.00107 0.00271 -0.01471; energy -168298.814559
Cu1 0.00207 -0.00492 0.07025
Sr1 0.00008 -0.00279 -0.00205
I1 -0.00051 -0.00240 -0.00081
I2 0.00222 -0.00084 0.00178
I3 -0.00065 0.03230 -0.03041
I4 -0.00096 0.00029 0.00018
I5 0.00032 -0.00093 -0.00111
I6 -0.00038 -0.01438 -0.00964
I7 0.00080 -0.00008 -0.00016
I8 -0.00231 -0.00034 0.00080
I9 -0.00181 0.00241 -0.00097
I10 -0.00248 0.00212 -0.00068
I11 0.00212 0.00066 0.00340
I12 -0.00465 0.00800 -0.01696
Au1 0.00002 -0.00128 -0.00199
Au2 0.00482 -0.01698 -0.00871
Hg1 -0.00021 -0.00151 -0.00129
Hg2 -0.00075 0.00065 -0.00125
Hg3 0.00223 0.00003 -0.00038

Sr1 moved by 0.01500 0.00002 0.00004; energy -168298.814660
Cu1 0.00103 -0.00125 -0.00143
Sr1 -0.05060 -0.00434 0.00487
I1 -0.00063 -0.00257 -0.00123
I2 0.00159 -0.00116 0.00182
I3 0.01090 0.00220 0.00070
I4 0.00041 0.00009 0.00023
I5 0.02245 0.00033 -0.00499
I6 0.01574 0.00159 -0.00053
I7 0.00086 -0.00018 -0.00047
I8 0.00027 -0.00014 0.00068
I9 -0.00187 0.00229 -0.00142
I10 -0.00261 0.00235 -0.00132
I11 0.00204 0.00064 0.00288
I12 -0.00048 -0.00037 0.00120
Au1 -0.00074 0.00015 -0.00123
Au2 -0.00010 0.00077 0.00052
Hg1 -0.00009 -0.00134 -0.00045
Hg2 -0.00081 0.00080 -0.00046
Hg3 0.00265 0.00013 0.00064

Sr1 moved by -0.01500 -0.00002 -0.00004; energy -168298.814668
Cu1 -0.00106 -0.00096 -0.00099
Sr1 0.05017 0.00402 -0.00292
I1 -0.00063 -0.00258 -0.00127
I2 0.00164 -0.00117 0.00181
I3 -0.01005 -0.00073 -0.00071
I4 -0.00169 0.00027 0.00002
I5 -0.02185 -0.00173 -0.00003
I6 -0.01682 -0.00242 0.00310
I7 0.00077 -0.00012 -0.00049
I8 0.00015 -0.00008 0.00065
I9 -0.00186 0.00228 -0.00144
I10 -0.00260 0.00236 -0.00139
I11 0.00213 0.00056 0.00260
I12 0.00110 -0.00038 0.00114
Au1 -0.00080 0.00018 -0.00116
Au2 -0.00007 0.00073 0.00055
Hg1 -0.00009 -0.00129 -0.00033
Hg2 -0.00108 0.00094 0.00011
Hg3 0.00266 0.00014 0.00073

Sr1 moved by -0.00208 0.01486 -0.00001; energy -168298.814739
Cu1 -0.00077 -0.00759 0.00031
Sr1 0.00268 -0.03957 0.01050
I1 -0.00064 -0.00258 -0.00144
I2 0.00158 -0.00123 0.00179
I3 0.00105 0.01861 0.00381
I4 0.00065 0.00742 -0.00083
I5 -0.00199 0.00495 -0.00867
I6 -0.00052 0.01858 -0.01067
I7 0.00084 -0.00010 -0.00116
I8 0.00003 -0.00019 -0.00020
I9 -0.00188 0.00223 -0.00162
I10 -0.00266 0.00233 -0.00169
I11 0.00136 0.00161 0.00247
I12 0.00053 0.00134 0.00004
Au1 -0.00145 0.00063 -0.00068
Au2 0.00012 -0.00005 0.00379
Hg1 -0.00007 -0.00133 0.00014
Hg2 -0.00164 -0.00518 0.00290
Hg3 0.00280 0.00013 0.00121

Sr1 moved by 0.00208 -0.01486 0.00001; energy -168298.814749
Cu1 0.00075 0.00537 -0.00276
Sr1 -0.00305 0.03965 -0.00936
I1 -0.00062 -0.00257 -0.00106
I2 0.00165 -0.00110 0.00185
I3 -0.00033 -0.01705 -0.00370
I4 -0.00194 -0.00758 0.00094
I5 0.00247 -0.00680 0.00479
I6 -0.00041 -0.01905 0.01304
I7 0.00080 -0.00021 0.00021
I8 0.00039 -0.00003 0.00151
I9 -0.00185 0.00234 -0.00123
I10 -0.00255 0.00239 -0.00101
I11 0.00283 -0.00043 0.00302
I12 0.00009 -0.00209 0.00228
Au1 -0.00010 -0.00029 -0.00170
Au2 -0.00028 0.00156 -0.00273
Hg1 -0.00011 -0.00131 -0.00094
Hg2 -0.00023 0.00706 -0.00330
Hg3 0.00250 0.00014 0.00016

Sr1 moved by -0.00107 -0.00271 0.01471; energy -168298.814511
Cu1 0.00016 0.00100 0.00167
Sr1 0.00810 0.01802 -0.06648
I1 -0.00135 -0.00275 -0.00417
I2 0.00125 -0.00147 0.00073
I3 0.00032 0.00526 0.00672
I4 -0.00178 -0.00046 0.00286
I5 -0.00454 -0.01376 0.03188
I6 -0.00464 -0.01932 0.01779
I7 0.00109 -0.00063 -0.00169
I8 -0.00036 0.00001 0.00136
I9 -0.00211 0.00161 -0.00286
I10 -0.00292 0.00188 -0.00329
I11 0.00290 -0.00078 0.00021
I12 0.00004 -0.00108 0.00101
Au1 -0.00012 0.00041 0.00037
Au2 0.00017 0.00243 -0.00014
Hg1 0.00074 -0.00059 0.00463
Hg2 -0.00053 0.00929 0.00502
Hg3 0.00358 0.00095 0.00438

Sr1 moved by 0.00107 0.00271 -0.01471; energy -168298.814516
Cu1 -0.00020 -0.00321 -0.00407
Sr1 -0.00855 -0.01793 0.06922
I1 0.00008 -0.00239 0.00167
I2 0.00198 -0.00087 0.00294
I3 0.00048 -0.00432 -0.00713
I4 0.00047 0.00083 -0.00255
I5 0.00540 0.01242 -0.03708
I6 0.00339 0.01850 -0.01547
I7 0.00056 0.00032 0.00076
I8 0.00078 -0.00023 -0.00005
I9 -0.00162 0.00297 0.00003
I10 -0.00229 0.00284 0.00060
I11 0.00127 0.00200 0.00526
I12 0.00058 0.00031 0.00131
Au1 -0.00143 -0.00007 -0.00275
Au2 -0.00034 -0.00089 0.00119
Hg1 -0.00093 -0.00204 -0.00545
Hg2 -0.00135 -0.00755 -0.00539
Hg3 0.00172 -0.00070 -0.00304

I1 moved by 0.01500 0.00002 0.00004; energy -168298.814809
Cu1 -0.00006 -0.00107 -0.00135
Sr1 -0.00020 -0.00007 0.00017
I1 -0.03116 0.01610 -0.03709
I2 0.00480 -0.00075 0.00221
I3 0.00040 0.00048 0.00008
I4 -0.00068 0.00016 0.00033
I5 0.00037 -0.00090 -0.00133
I6 -0.00051 -0.00015 0.00122
I7 -0.00192 0.00066 -0.00295
I8 0.00064 -0.00023 0.00085
I9 -0.00314 -0.00172 -0.00234
I10 -0.00017 0.00325 0.00021
I11 0.00236 0.00267 0.00521
I12 0.00033 -0.00044 0.00123
Au1 -0.00160 -0.00031 -0.00113
Au2 -0.00002 0.00074 0.00016
Hg1 0.02898 -0.01881 0.03469
Hg2 -0.00088 0.00115 -0.00063
Hg3 0.00247 -0.00074 0.00045

I1 moved by -0.01500 -0.00002 -0.00004; energy -168298.814819
Cu1 0.00003 -0.00114 -0.00110
Sr1 -0.00020 -0.00004 0.00166
I1 0.02931 -0.02056 0.03326
I2 -0.00163 -0.00153 0.00135
I3 0.00043 0.00047 -0.00040
I4 -0.00062 0.00021 -0.00006
I5 0.00021 -0.00083 -0.00261
I6 -0.00056 -0.00007 0.00071
I7 0.00374 -0.00103 0.00214
I8 -0.00022 0.00002 0.00047
I9 -0.00064 0.00631 -0.00052
I10 -0.00504 0.00147 -0.00292
I11 0.00180 -0.00147 0.00027
I12 0.00029 -0.00032 0.00112
Au1 0.00008 0.00066 -0.00129
Au2 -0.00014 0.00076 0.00092
Hg1 -0.02867 0.01550 -0.03417
Hg2 -0.00100 0.00064 0.00029
Hg3 0.00284 0.00098 0.00091

I1 moved by -0.00208 0.01486 -0.00001; energy -168298.814571
Cu1 0.00002 -0.00117 -0.00139
Sr1 -0.00019 -0.00006 0.00085
I1 0.02147 -0.05471 0.02883
I2 0.00168 0.00009 -0.00010
I3 0.00042 0.00044 -0.00005
I4 -0.00064 0.00016 0.00015
I5 0.00030 -0.00045 -0.00189
I6 -0.00056 -0.00015 0.00099
I7 0.00544 -0.00094 -0.00319
I8 -0.00005 0.00009 0.00019
I9 -0.00648 0.02072 -0.00227
I10 -0.00104 0.00462 0.00305
I11 0.00265 0.00160 0.00478
I12 0.00037 -0.00047 0.00129
Au1 -0.00134 -0.00032 -0.00079
Au2 0.00007 0.00096 0.00058
Hg1 -0.02586 0.01866 -0.03430
Hg2 -0.00090 0.00122 -0.00085
Hg3 0.00465 0.00973 0.00414

I1 moved by 0.00208 -0.01486 0.00001; energy -168298.814684
Cu1 -0.00005 -0.00105 -0.00105
Sr1 -0.00021 -0.00006 0.00101
I1 -0.02325 0.05044 -0.03187
I2 0.00150 -0.00241 0.00371
I3 0.00041 0.00050 -0.00028
I4 -0.00067 0.00021 0.00012
I5 0.00027 -0.00128 -0.00207
I6 -0.00051 -0.00007 0.00093
I7 -0.00374 0.00067 0.00229
I8 0.00046 -0.00030 0.00112
I9 0.00291 -0.01630 -0.00047
I10 -0.00417 0.00010 -0.00577
I11 0.00154 -0.00044 0.00069
I12 0.00025 -0.00028 0.00106
Au1 -0.00020 0.00064 -0.00159
Au2 -0.00023 0.00054 0.00050
Hg1 0.02618 -0.02134 0.03434
Hg2 -0.00098 0.00057 0.00051
Hg3 0.00049 -0.01015 -0.00317

I1 moved by -0.00107 -0.00271 0.01471; energy -168298.814496
Cu1 -0.00008 -0.00096 -0.00161
Sr1 -0.00018 -0.00024 -0.00194
I1 -0.03717 0.03117 -0.07289
I2 0.00163 -0.00342 0.00567
I3 0.00029 0.00053 0.00088
I4 -0.00086 0.00019 0.00079
I5 0.00027 -0.00123 -0.00001
I6 -0.00048 0.00001 0.00185
I7 -0.00844 -0.00416 0.00599
I8 0.00069 -0.00025 0.00098
I9 -0.00203 -0.00183 -0.00431
I10 -0.00110 0.00586 0.00260
I11 0.00317 0.00446 0.00667
I12 0.00027 -0.00043 0.00123
Au1 -0.00052 -0.00046 -0.00193
Au2 -0.00023 0.00064 0.00020
Hg1 0.04340 -0.02818 0.05553
Hg2 -0.00087 0.00105 -0.00154
Hg3 0.00224 -0.00273 0.00184

I1 moved by 0.00107 0.00271 -0.01471; energy -168298.814499
Cu1 0.00005 -0.00125 -0.00084
Sr1 -0.00023 0.00013 0.00380
I1 0.03389 -0.03488 0.06807
I2 0.00158 0.00117 -0.00211
I3 0.00054 0.00041 -0.00121
I4 -0.00045 0.00018 -0.00053
I5 0.00030 -0.00051 -0.00395
I6 -0.00059 -0.00024 0.00007
I7 0.01003 0.00370 -0.00666
I8 -0.00028 0.00005 0.00032
I9 -0.00172 0.00643 0.00146
I10 -0.00411 -0.00119 -0.00533
I11 0.00103 -0.00320 -0.00117
I12 0.00035 -0.00033 0.00112
Au1 -0.00103 0.00080 -0.00046
Au2 0.00007 0.00087 0.00088
Hg1 -0.04151 0.02417 -0.05414
Hg2 -0.00102 0.00073 0.00122
Hg3 0.00308 0.00298 -0.00052

I2 moved by 0.01500 0.00002 0.00004; energy -168298.814543
Cu1 0.00031 -0.00173 -0.00191
Sr1 -0.00023 -0.00010 0.00053
I1 0.00259 -0.00206 -0.00084
I2 -0.06403 0.01384 -0.02461
I3 0.00027 0.00034 0.00070
I4 -0.00066 0.00024 0.00021
I5 0.00033 -0.00086 -0.00172
I6 -0.00033 -0.00077 0.00144
I7 0.00098 -0.00018 -0.00024
I8 -0.00274 0.00169 -0.00548
I9 -0.00059 0.00269 -0.00065
I10 -0.00206 -0.00067 -0.00185
I11 0.00207 0.00072 0.00291
I12 0.00107 0.00121 0.00174
Au1 0.06198 -0.01950 0.02803
Au2 -0.00008 0.00500 0.00176
Hg1 -0.00034 -0.00141 -0.00066
Hg2 -0.00092 0.00082 -0.00042
Hg3 0.00238 0.00074 0.00106

I2 moved by -0.01500 -0.00002 -0.00004; energy -168298.814536
Cu1 -0.00035 -0.00049 -0.00052
Sr1 -0.00018 -0.00002 0.00129
I1 -0.00383 -0.00314 -0.00157
I2 0.06898 -0.01809 0.03155
I3 0.00056 0.00060 -0.00103
I4 -0.00065 0.00012 0.00007
I5 0.00024 -0.00087 -0.00222
I6 -0.00075 0.00055 0.00049
I7 0.00066 -0.00013 -0.00070
I8 0.00303 -0.00174 0.00653
I9 -0.00315 0.00191 -0.00217
I10 -0.00310 0.00550 -0.00083
I11 0.00211 0.00048 0.00257
I12 -0.00043 -0.00201 0.00057
Au1 -0.06524 0.02158 -0.03355
Au2 0.00001 -0.00349 -0.00069
Hg1 0.00014 -0.00123 -0.00013
Hg2 -0.00096 0.00096 0.00005
Hg3 0.00292 -0.00049 0.00030

I2 moved by -0.00208 0.01486 -0.00001; energy -168298.814765
Cu1 0.00005 -0.00122 -0.00149
Sr1 -0.00019 -0.00012 0.00065
I1 -0.00068 -0.00136 -0.00332
I2 0.02704 -0.03797 0.03053
I3 0.00041 0.00050 -0.00008
I4 -0.00066 0.00019 0.00033
I5 0.00028 -0.00081 -0.00181
I6 -0.00051 0.00012 0.00111
I7 0.00057 -0.00007 -0.00069
I8 -0.00096 0.00009 -0.00606
I9 -0.00018 0.00282 0.00164
I10 -0.00487 0.01748 -0.00195
I11 0.00217 0.00051 0.00312
I12 0.00029 0.00016 0.00176
Au1 -0.02436 0.01633 -0.02242
Au2 -0.00030 -0.00003 -0.00107
Hg1 -0.00010 -0.00115 -0.00076
Hg2 -0.00091 0.00085 -0.00051
Hg3 0.00292 0.00368 0.00105

I2 moved by 0.00208 -0.01486 0.00001; energy -168298.814721
Cu1 -0.00007 -0.00100 -0.00095
Sr1 -0.00021 0.00000 0.00117
I1 -0.00057 -0.00381 0.00088
I2 -0.02300 0.03547 -0.02644
I3 0.00042 0.00045 -0.00023
I4 -0.00065 0.00017 -0.00005
I5 0.00029 -0.00093 -0.00213
I6 -0.00056 -0.00035 0.00083
I7 0.00107 -0.00025 -0.00025
I8 0.00138 -0.00033 0.00732
I9 -0.00351 0.00172 -0.00446
I10 -0.00050 -0.01265 -0.00085
I11 0.00201 0.00068 0.00236
I12 0.00034 -0.00090 0.00058
Au1 0.02206 -0.01603 0.01954
Au2 0.00014 0.00150 0.00216
Hg1 -0.00009 -0.00147 -0.00004
Hg2 -0.00097 0.00094 0.00014
Hg3 0.00242 -0.00321 0.00042

I2 moved by -0.00107 -0.00271 0.01471; energy -168298.814414
Cu1 0.00002 -0.00095 -0.00104
Sr1 -0.00019 -0.00007 -0.00011
I1 -0.00052 -0.00471 0.00273
I2 -0.02351 0.02785 -0.06172
I3 0.00021 0.00060 0.00047
I4 -0.00073 0.00024 0.00052
I5 0.00035 -0.00082 -0.00139
I6 -0.00050 -0.00033 0.00146
I7 0.00115 -0.00010 0.00018
I8 0.00282 -0.00885 0.01449
I9 -0.00082 0.00463 0.00146
I10 -0.00291 -0.00140 -0.00204
I11 0.00208 0.00076 0.00316
I12 0.00114 0.00135 0.00268
Au1 0.02048 -0.01685 0.03271
Au2 -0.00050 0.00132 0.00800
Hg1 -0.00028 -0.00211 -0.00092
Hg2 -0.00084 0.00074 -0.00101
Hg3 0.00256 -0.00129 0.00040

I2 moved by 0.00107 0.00271 -0.01471; energy -168298.814670
Cu1 -0.00005 -0.00126 -0.00140
Sr1 -0.00021 -0.00005 0.00194
I1 -0.00075 -0.00051 -0.00514
I2 0.02758 -0.03111 0.06667
I3 0.00063 0.00035 -0.00082
I4 -0.00058 0.00013 -0.00024
I5 0.00022 -0.00091 -0.00255
I6 -0.00058 0.00011 0.00047
I7 0.00050 -0.00021 -0.00112
I8 -0.00241 0.00891 -0.01359
I9 -0.00290 0.00000 -0.00426
I10 -0.00230 0.00614 -0.00064
I11 0.00210 0.00044 0.00231
I12 -0.00052 -0.00216 -0.00036
Au1 -0.02287 0.01800 -0.03587
Au2 0.00032 0.00011 -0.00718
Hg1 0.00010 -0.00054 0.00014
Hg2 -0.00105 0.00104 0.00066
Hg3 0.00275 0.00154 0.00098

I3 moved by 0.01500 0.00002 0.00004; energy -168298.814941
Cu1 -0.00182 -0.00133 -0.00046
Sr1 0.01027 0.00183 0.00184
I1 -0.00064 -0.00257 -0.00138
I2 0.00147 -0.00120 0.00159
I3 -0.01255 -0.00022 -0.00189
I4 -0.00051 0.00043 -0.00040
I5 0.00000 -0.00120 -0.00243
I6 -0.00162 -0.00121 0.00103
I7 0.00084 -0.00018 -0.00057
I8 -0.00022 0.00016 0.00145
I9 -0.00186 0.00226 -0.00146
I10 -0.00247 0.00237 -0.00144
I11 0.00213 0.00053 0.00256
I12 0.00663 0.00033 0.00140
Au1 -0.00124 0.00057 -0.00085
Au2 0.00010 -0.00066 0.00033
Hg1 -0.00005 -0.00127 -0.00014
Hg2 -0.00107 0.00124 0.00000
Hg3 0.00262 0.00014 0.00084

I3 moved by -0.01500 -0.00002 -0.00004; energy -168298.814947
Cu1 0.00173 -0.00072 -0.00218
Sr1 -0.01069 -0.00256 -0.00037
I1 -0.00062 -0.00258 -0.00113
I2 0.00175 -0.00114 0.00205
I3 0.01344 0.00154 0.00211
I4 -0.00080 -0.00007 0.00065
I5 0.00058 -0.00051 -0.00148
I6 0.00055 0.00107 0.00092
I7 0.00080 -0.00012 -0.00039
I8 0.00062 -0.00040 -0.00014
I9 -0.00187 0.00231 -0.00139
I10 -0.00274 0.00235 -0.00127
I11 0.00205 0.00067 0.00291
I12 -0.00599 -0.00107 0.00095
Au1 -0.00031 -0.00023 -0.00152
Au2 -0.00024 0.00215 0.00073
Hg1 -0.00013 -0.00135 -0.00064
Hg2 -0.00082 0.00055 -0.00034
Hg3 0.00268 0.00012 0.00054

I3 moved by -0.00208 0.01486 -0.00001; energy -168298.814562
Cu1 -0.00147 0.02397 -0.02694
Sr1 -0.00019 0.01739 0.00881
I1 -0.00062 -0.00261 -0.00117
I2 0.00150 -0.00115 0.00196
I3 0.00130 -0.06452 0.02071
I4 -0.00011 0.00098 -0.00054
I5 0.00061 -0.00018 0.00227
I6 -0.00133 0.01676 -0.00014
I7 0.00077 -0.00015 -0.00041
I8 0.00164 0.00113 0.00394
I9 -0.00186 0.00228 -0.00143
I10 -0.00263 0.00231 -0.00147
I11 0.00202 0.00069 0.00250
I12 -0.00052 0.00237 -0.00352
Au1 -0.00030 0.00024 -0.00161
Au2 -0.00017 0.00117 -0.00311
Hg1 -0.00012 -0.00126 -0.00051
Hg2 -0.00119 0.00045 -0.00004
Hg3 0.00269 0.00014 0.00072

I3 moved by 0.00208 -0.01486 0.00001; energy -168298.814539
Cu1 0.00145 -0.02745 0.02616
Sr1 -0.00010 -0.01807 -0.00741
I1 -0.00063 -0.00254 -0.00132
I2 0.00172 -0.00118 0.00167
I3 -0.00061 0.06737 -0.02234
I4 -0.00119 -0.00061 0.00080
I5 -0.00003 -0.00149 -0.00619
I6 0.00023 -0.01715 0.00213
I7 0.00087 -0.00016 -0.00055
I8 -0.00120 -0.00138 -0.00259
I9 -0.00187 0.00229 -0.00142
I10 -0.00259 0.00241 -0.00124
I11 0.00215 0.00052 0.00297
I12 0.00119 -0.00312 0.00592
Au1 -0.00126 0.00012 -0.00074
Au2 0.00002 0.00037 0.00410
Hg1 -0.00006 -0.00137 -0.00028
Hg2 -0.00070 0.00131 -0.00031
Hg3 0.00262 0.00013 0.00065

I3 moved by -0.00107 -0.00271 0.01471; energy -168298.814563
Cu1 0.00377 -0.03201 0.02942
Sr1 -0.00052 0.00028 0.00703
I1 -0.00040 -0.00242 -0.00016
I2 0.00249 -0.00097 0.00256
I3 -0.00044 0.03477 -0.06198
I4 -0.00145 0.00002 0.00145
I5 0.00073 0.00443 0.00620
I6 -0.00040 -0.00615 -0.00263
I7 0.00070 0.00007 0.00015
I8 0.00275 0.00488 0.00530
I9 -0.00181 0.00253 -0.00082
I10 -0.00246 0.00232 -0.00027
I11 0.00165 0.00122 0.00449
I12 -0.00187 -0.00874 0.01123
Au1 0.00078 -0.00142 -0.00369
Au2 -0.00471 0.00467 0.00701
Hg1 -0.00038 -0.00176 -0.00240
Hg2 -0.00062 -0.00160 -0.00186
Hg3 0.00219 -0.00009 -0.00103

I3 moved by 0.00107 0.00271 -0.01471; energy -168298.814536
Cu1 -0.00357 0.02757 -0.03016
Sr1 0.00016 -0.00045 -0.00516
I1 -0.00086 -0.00272 -0.00234
I2 0.00073 -0.00136 0.00108
I3 0.00108 -0.03151 0.05966
I4 0.00017 0.00040 -0.00123
I5 -0.00016 -0.00627 -0.01029
I6 -0.00067 0.00589 0.00448
I7 0.00094 -0.00038 -0.00110
I8 -0.00227 -0.00498 -0.00388
I9 -0.00192 0.00205 -0.00203
I10 -0.00276 0.00240 -0.00243
I11 0.00254 -0.00002 0.00097
I12 0.00244 0.00783 -0.00866
Au1 -0.00227 0.00173 0.00128
Au2 0.00440 -0.00303 -0.00567
Hg1 0.00020 -0.00086 0.00160
Hg2 -0.00127 0.00340 0.00149
Hg3 0.00311 0.00036 0.00239

I4 moved by 0.01500 0.00002 0.00004; energy -168298.814786
Cu1 0.00025 -0.00127 -0.00092
Sr1 0.00084 0.00139 0.00012
I1 -0.00066 -0.00257 -0.00145
I2 0.00161 -0.00117 0.00174
I3 0.00056 0.00103 -0.00086
I4 -0.03305 -0.02044 0.03365
I5 0.00298 0.00433 -0.00045
I6 0.00104 0.00046 0.00231
I7 0.00056 -0.00087 -0.00159
I8 0.00016 -0.00005 0.00072
I9 -0.00189 0.00236 -0.00170
I10 -0.00261 0.00232 -0.00149
I11 -0.00100 0.00088 0.00625
I12 0.00048 -0.00026 0.00101
Au1 -0.00077 0.00019 -0.00105
Au2 -0.00004 0.00078 0.00066
Hg1 -0.00003 -0.00158 -0.00001
Hg2 0.02886 0.01434 -0.03790
Hg3 0.00270 0.00014 0.00098

I4 moved by -0.01500 -0.00002 -0.00004; energy -168298.814818
Cu1 -0.00028 -0.00094 -0.00152
Sr1 -0.00126 -0.00153 0.00172
I1 -0.00060 -0.00258 -0.00104
I2 0.00162 -0.00116 0.00190
I3 0.00027 -0.00010 0.00055
I4 0.03095 0.02000 -0.03189
I5 -0.00245 -0.00600 -0.00351
I6 -0.00214 -0.00066 -0.00033
I7 0.00107 0.00057 0.00064
I8 0.00026 -0.00017 0.00060
I9 -0.00183 0.00221 -0.00115
I10 -0.00261 0.00240 -0.00121
I11 0.00537 0.00037 -0.00092
I12 0.00013 -0.00050 0.00134
Au1 -0.00078 0.00015 -0.00133
Au2 -0.00012 0.00072 0.00041
Hg1 -0.00015 -0.00104 -0.00078
Hg2 -0.03005 -0.01186 0.03613
Hg3 0.00260 0.00013 0.00040

I4 moved by -0.00208 0.01486 -0.00001; energy -168298.814829
Cu1 0.00008 -0.00077 -0.00131
Sr1 -0.00045 0.00749 0.00187
I1 -0.00065 -0.00260 -0.00122
I2 0.00167 -0.00115 0.00189
I3 0.00064 0.00121 -0.00007
I4 -0.01634 -0.03104 0.02046
I5 0.00256 0.00925 -0.00128
I6 0.00018 -0.00067 0.00279
I7 0.00070 0.00052 0.00145
I8 0.00025 -0.00010 0.00074
I9 -0.00194 0.00232 -0.00125
I10 -0.00260 0.00237 -0.00126
I11 -0.00202 -0.00027 0.00115
I12 0.00034 -0.00049 0.00114
Au1 -0.00078 0.00013 -0.00133
Au2 -0.00010 0.00090 0.00036
Hg1 -0.00017 -0.00101 -0.00093
Hg2 0.01598 0.01377 -0.02362
Hg3 0.00264 0.00016 0.00044

I4 moved by 0.00208 -0.01486 0.00001; energy -168298.814826
Cu1 -0.00011 -0.00143 -0.00114
Sr1 0.00003 -0.00708 0.00021
I1 -0.00061 -0.00254 -0.00127
I2 0.00155 -0.00118 0.00175
I3 0.00018 -0.00029 -0.00023
I4 0.01493 0.03106 -0.02021
I5 -0.00198 -0.01089 -0.00270
I6 -0.00124 0.00041 -0.00089
I7 0.00094 -0.00083 -0.00242
I8 0.00017 -0.00012 0.00059
I9 -0.00178 0.00226 -0.00160
I10 -0.00262 0.00235 -0.00143
I11 0.00624 0.00143 0.00430
I12 0.00028 -0.00027 0.00122
Au1 -0.00077 0.00021 -0.00105
Au2 -0.00007 0.00060 0.00070
Hg1 -0.00001 -0.00163 0.00013
Hg2 -0.01781 -0.01215 0.02314
Hg3 0.00267 0.00011 0.00092

I4 moved by -0.00107 -0.00271 0.01471; energy -168298.814455
Cu1 0.00000 -0.00189 -0.00141
Sr1 -0.00017 -0.00239 0.00343
I1 -0.00043 -0.00253 -0.00055
I2 0.00167 -0.00097 0.00224
I3 -0.00017 -0.00048 0.00108
I4 0.03638 0.03158 -0.07143
I5 -0.00177 -0.00736 -0.00521
I6 0.00043 0.00378 0.00586
I7 0.00062 0.00168 0.00179
I8 0.00046 -0.00016 0.00034
I9 -0.00161 0.00237 -0.00081
I10 -0.00247 0.00254 -0.00044
I11 0.01039 -0.00337 0.00914
I12 0.00040 -0.00019 0.00145
Au1 -0.00089 -0.00010 -0.00170
Au2 -0.00019 0.00048 0.00049
Hg1 -0.00016 -0.00179 -0.00167
Hg2 -0.04461 -0.02122 0.05833
Hg3 0.00214 0.00003 -0.00093

I4 moved by 0.00107 0.00271 -0.01471; energy -168298.814428
Cu1 -0.00003 -0.00033 -0.00102
Sr1 -0.00024 0.00228 -0.00153
I1 -0.00083 -0.00262 -0.00194
I2 0.00156 -0.00136 0.00141
I3 0.00098 0.00136 -0.00136
I4 -0.04011 -0.03289 0.07438
I5 0.00236 0.00565 0.00127
I6 -0.00148 -0.00391 -0.00384
I7 0.00103 -0.00202 -0.00276
I8 -0.00003 -0.00006 0.00097
I9 -0.00211 0.00220 -0.00202
I10 -0.00274 0.00218 -0.00226
I11 -0.00624 0.00469 -0.00396
I12 0.00021 -0.00056 0.00091
Au1 -0.00065 0.00043 -0.00068
Au2 0.00002 0.00102 0.00058
Hg1 -0.00003 -0.00083 0.00085
Hg2 0.04517 0.02454 -0.06127
Hg3 0.00316 0.00023 0.00229

I5 moved by 0.01500 0.00002 0.00004; energy -168298.814824
Cu1 0.00003 -0.00107 -0.00125
Sr1 0.02193 0.00063 -0.00172
I1 -0.00055 -0.00254 -0.00125
I2 0.00166 -0.00116 0.00189
I3 0.00012 0.00076 0.00034
I4 0.00209 0.00287 -0.00130
I5 -0.02917 -0.00505 0.00175
I6 0.00053 -0.00016 0.00113
I7 0.00447 0.00058 -0.00117
I8 0.00025 -0.00010 0.00068
I9 -0.00182 0.00235 -0.00132
I10 -0.00260 0.00238 -0.00126
I11 0.00328 -0.00031 0.00096
I12 0.00024 -0.00038 0.00121
Au1 -0.00078 0.00014 -0.00129
Au2 -0.00011 0.00080 0.00041
Hg1 -0.00095 -0.00141 -0.00026
Hg2 -0.00123 0.00158 0.00195
Hg3 0.00262 0.00011 0.00052

I5 moved by -0.01500 -0.00002 -0.00004; energy -168298.814817
Cu1 -0.00005 -0.00115 -0.00120
Sr1 -0.02237 -0.00104 0.00473
I1 -0.00071 -0.00260 -0.00125
I2 0.00157 -0.00117 0.00175
I3 0.00071 0.00017 -0.00069
I4 -0.00335 -0.00251 0.00155
I5 0.02978 0.00360 -0.00675
I6 -0.00159 -0.00007 0.00080
I7 -0.00285 -0.00082 0.00014
I8 0.00018 -0.00012 0.00065
I9 -0.00191 0.00222 -0.00153
I10 -0.00262 0.00234 -0.00144
I11 0.00083 0.00153 0.00455
I12 0.00037 -0.00037 0.00115
Au1 -0.00077 0.00020 -0.00110
Au2 -0.00006 0.00070 0.00066
Hg1 0.00078 -0.00123 -0.00055
Hg2 -0.00062 0.00017 -0.00230
Hg3 0.00269 0.00016 0.00084

I5 moved by -0.00208 0.01486 -0.00001; energy -168298.814759
Cu1 0.00008 -0.00031 -0.00099
Sr1 -0.00218 0.00590 -0.01069
I1 -0.00068 -0.00217 -0.00155
I2 0.00161 -0.00111 0.00187
I3 0.00010 0.00101 0.00525
I4 0.00405 0.01051 -0.00381
I5 0.00016 -0.03707 -0.00099
I6 -0.00073 -0.00047 0.00009
I7 0.00067 0.00152 -0.00281
I8 0.00034 0.00003 0.00082
I9 -0.00197 0.00219 -0.00146
I10 -0.00256 0.00238 -0.00109
I11 -0.00263 0.00477 0.01034
I12 0.00034 -0.00064 0.00140
Au1 -0.00063 -0.00003 -0.00143
Au2 -0.00009 0.00108 -0.00023
Hg1 0.00033 -0.00269 -0.00029
Hg2 0.00127 0.01494 0.00528
Hg3 0.00251 0.00017 0.00029

I5 moved by 0.00208 -0.01486 0.00001; energy -168298.814779
Cu1 -0.00010 -0.00190 -0.00144
Sr1 0.00187 -0.00589 0.01252
I1 -0.00059 -0.00298 -0.00096
I2 0.00161 -0.00122 0.00177
I3 0.00073 -0.00012 -0.00557
I4 -0.00543 -0.01031 0.00420
I5 0.00049 0.03649 -0.00233
I6 -0.00034 0.00026 0.00180
I7 0.00096 -0.00182 0.00183
I8 0.00008 -0.00025 0.00050
I9 -0.00176 0.00239 -0.00140
I10 -0.00265 0.00234 -0.00161
I11 0.00689 -0.00360 -0.00498
I12 0.00028 -0.00012 0.00096
Au1 -0.00091 0.00037 -0.00095
Au2 -0.00007 0.00043 0.00130
Hg1 -0.00051 0.00005 -0.00050
Hg2 -0.00334 -0.01421 -0.00620
Hg3 0.00279 0.00010 0.00108

I5 moved by -0.00107 -0.00271 0.01471; energy -168298.814616
Cu1 -0.00011 -0.00104 -0.00209
Sr1 -0.00462 -0.00837 0.03698
I1 -0.00002 -0.00247 0.00084
I2 0.00185 -0.00098 0.00244
I3 0.00000 0.00451 0.00784
I4 -0.00027 -0.00105 -0.00196
I5 0.00758 0.00757 -0.05577
I6 -0.00048 -0.00193 0.00384
I7 -0.00024 -0.00265 0.00504
I8 0.00066 -0.00015 0.00070
I9 -0.00175 0.00278 -0.00076
I10 -0.00242 0.00265 -0.00031
I11 -0.00141 0.00481 0.00776
I12 0.00038 -0.00048 0.00137
Au1 -0.00086 -0.00014 -0.00236
Au2 -0.00024 0.00091 -0.00037
Hg1 -0.00071 -0.00225 -0.00319
Hg2 0.00049 -0.00120 0.00138
Hg3 0.00217 -0.00051 -0.00137

I5 moved by 0.00107 0.00271 -0.01471; energy -168298.814654
Cu1 0.00008 -0.00118 -0.00035
Sr1 0.00395 0.00791 -0.03391
I1 -0.00126 -0.00267 -0.00337
I2 0.00137 -0.00135 0.00120
I3 0.00082 -0.00348 -0.00802
I4 -0.00103 0.00146 0.00223
I5 -0.00678 -0.00914 0.05065
I6 -0.00059 0.00169 -0.00189
I7 0.00193 0.00244 -0.00614
I8 -0.00024 -0.00007 0.00062
I9 -0.00198 0.00179 -0.00208
I10 -0.00280 0.00207 -0.00239
I11 0.00562 -0.00367 -0.00233
I12 0.00024 -0.00027 0.00097
Au1 -0.00068 0.00048 -0.00002
Au2 0.00008 0.00060 0.00144
Hg1 0.00053 -0.00037 0.00241
Hg2 -0.00240 0.00299 -0.00174
Hg3 0.00313 0.00078 0.00274

I6 moved by 0.01500 0.00002 0.00004; energy -168298.814854
Cu1 0.00123 -0.00041 -0.00118
Sr1 0.01608 0.00250 -0.00191
I1 -0.00060 -0.00260 -0.00120
I2 0.00182 -0.00111 0.00189
I3 -0.00067 -0.00049 -0.00027
I4 0.00094 0.00112 0.00140
I5 0.00135 -0.00092 -0.00185
I6 -0.02768 -0.00302 0.00220
I7 0.00081 -0.00016 -0.00046
I8 0.00257 0.00010 0.00122
I9 -0.00185 0.00230 -0.00143
I10 -0.00257 0.00245 -0.00145
I11 0.00209 0.00061 0.00279
I12 0.00624 -0.00023 0.00088
Au1 -0.00113 0.00007 -0.00122
Au2 -0.00025 0.00032 0.00069
Hg1 -0.00011 -0.00132 -0.00049
Hg2 -0.00091 0.00070 -0.00031
Hg3 0.00265 0.00009 0.00070

I6 moved by -0.01500 -0.00002 -0.00004; energy -168298.814821
Cu1 -0.00126 -0.00199 -0.00140
Sr1 -0.01648 -0.00193 0.00304
I1 -0.00066 -0.00255 -0.00130
I2 0.00141 -0.00122 0.00175
I3 0.00150 0.00136 -0.00002
I4 -0.00224 -0.00077 -0.00116
I5 -0.00077 -0.00082 -0.00210
I6 0.02660 0.00238 0.00043
I7 0.00083 -0.00015 -0.00050
I8 -0.00214 -0.00037 0.00017
I9 -0.00188 0.00228 -0.00143
I10 -0.00264 0.00226 -0.00126
I11 0.00209 0.00059 0.00268
I12 -0.00562 -0.00049 0.00154
Au1 -0.00043 0.00027 -0.00117
Au2 0.00008 0.00120 0.00038
Hg1 -0.00007 -0.00131 -0.00029
Hg2 -0.00098 0.00109 -0.00004
Hg3 0.00266 0.00018 0.00067

I6 moved by -0.00208 0.01486 -0.00001; energy -168298.814491
Cu1 -0.00054 0.03679 0.02055
Sr1 -0.00053 0.01885 -0.01443
I1 -0.00067 -0.00262 -0.00114
I2 0.00094 -0.00103 0.00157
I3 -0.00055 0.01748 -0.00324
I4 -0.00033 -0.00039 0.00380
I5 0.00010 -0.00123 -0.00388
I6 0.00069 -0.07859 -0.00961
I7 0.00082 -0.00010 -0.00026
I8 0.00021 0.00179 -0.00186
I9 -0.00187 0.00230 -0.00137
I10 -0.00261 0.00242 -0.00122
I11 0.00220 0.00033 0.00315
I12 0.00007 0.00400 0.00892
Au1 -0.00004 -0.00011 -0.00013
Au2 0.00038 -0.00143 0.00021
Hg1 -0.00011 -0.00137 -0.00063
Hg2 -0.00076 0.00282 -0.00093
Hg3 0.00259 0.00011 0.00051

I6 moved by 0.00208 -0.01486 0.00001; energy -168298.814444
Cu1 0.00060 -0.03673 -0.02138
Sr1 -0.00002 -0.01872 0.01576
I1 -0.00059 -0.00253 -0.00135
I2 0.00230 -0.00130 0.00207
I3 0.00143 -0.01636 0.00285
I4 -0.00098 0.00080 -0.00351
I5 0.00047 -0.00050 -0.00005
I6 -0.00171 0.07561 0.01035
I7 0.00081 -0.00020 -0.00069
I8 0.00021 -0.00202 0.00320
I9 -0.00186 0.00227 -0.00149
I10 -0.00260 0.00230 -0.00148
I11 0.00197 0.00088 0.00232
I12 0.00054 -0.00477 -0.00649
Au1 -0.00153 0.00046 -0.00224
Au2 -0.00056 0.00299 0.00088
Hg1 -0.00008 -0.00127 -0.00016
Hg2 -0.00113 -0.00105 0.00057
Hg3 0.00272 0.00016 0.00086

I6 moved by -0.00107 -0.00271 0.01471; energy -168298.814759
Cu1 -0.00046 0.00957 0.00874
Sr1 -0.00345 -0.01537 0.01800
I1 -0.00038 -0.00250 -0.00035
I2 0.00219 -0.00100 0.00243
I3 0.00077 -0.00367 -0.00334
I4 0.00040 0.00219 0.00462
I5 0.00038 -0.00161 0.00107
I6 0.00278 0.00400 -0.04145
I7 0.00069 -0.00003 0.00021
I8 0.00087 -0.00259 0.00448
I9 -0.00176 0.00253 -0.00092
I10 -0.00260 0.00245 -0.00092
I11 0.00194 0.00071 0.00363
I12 -0.00078 0.00708 0.00788
Au1 -0.00163 0.00001 -0.00214
Au2 -0.00002 -0.00039 0.00271
Hg1 -0.00035 -0.00151 -0.00212
Hg2 -0.00095 0.00035 -0.00198
Hg3 0.00235 -0.00020 -0.00055

I6 moved by 0.00107 0.00271 -0.01471; energy -168298.814682
Cu1 0.00048 -0.01145 -0.01119
Sr1 0.00321 0.01588 -0.01657
I1 -0.00088 -0.00265 -0.00214
I2 0.00106 -0.00134 0.00122
I3 0.00006 0.00457 0.00304
I4 -0.00174 -0.00187 -0.00442
I5 0.00020 -0.00011 -0.00505
I6 -0.00401 -0.00513 0.04366
I7 0.00095 -0.00027 -0.00116
I8 -0.00045 0.00227 -0.00303
I9 -0.00197 0.00205 -0.00193
I10 -0.00261 0.00227 -0.00179
I11 0.00225 0.00049 0.00185
I12 0.00136 -0.00774 -0.00548
Au1 0.00007 0.00032 -0.00026
Au2 -0.00016 0.00192 -0.00160
Hg1 0.00017 -0.00112 0.00132
Hg2 -0.00093 0.00144 0.00160
Hg3 0.00296 0.00046 0.00192

I7 moved by 0.01500 0.00002 0.00004; energy -168298.814686
Cu1 0.00000 -0.00112 -0.00121
Sr1 -0.00016 -0.00003 0.00120
I1 -0.00350 0.00169 -0.01016
I2 0.00177 -0.00140 0.00212
I3 0.00044 0.00042 -0.00029
I4 -0.00091 0.00002 -0.00012
I5 0.00397 -0.00055 -0.00266
I6 -0.00054 -0.00011 0.00084
I7 -0.04707 0.01491 -0.03302
I8 0.00011 -0.00007 0.00057
I9 0.00059 0.00371 -0.00013
I10 -0.00264 0.00225 -0.00124
I11 0.00436 -0.00178 0.00148
I12 0.00031 -0.00038 0.00118
Au1 -0.00078 0.00019 -0.00107
Au2 -0.00005 0.00079 0.00060
Hg1 0.04272 -0.02010 0.04104
Hg2 -0.00121 0.00023 0.00024
Hg3 0.00261 0.00134 0.00066

I7 moved by -0.01500 -0.00002 -0.00004; energy -168298.814666
Cu1 -0.00003 -0.00109 -0.00124
Sr1 -0.00024 -0.00008 0.00065
I1 0.00214 -0.00676 0.00750
I2 0.00145 -0.00093 0.00151
I3 0.00040 0.00052 -0.00004
I4 -0.00039 0.00032 0.00038
I5 -0.00335 -0.00128 -0.00114
I6 -0.00053 -0.00012 0.00109
I7 0.05025 -0.01629 0.03460
I8 0.00031 -0.00015 0.00076
I9 -0.00430 0.00081 -0.00279
I10 -0.00257 0.00246 -0.00146
I11 -0.00015 0.00307 0.00400
I12 0.00030 -0.00037 0.00117
Au1 -0.00076 0.00014 -0.00131
Au2 -0.00011 0.00072 0.00047
Hg1 -0.04444 0.01854 -0.04426
Hg2 -0.00067 0.00157 -0.00058
Hg3 0.00270 -0.00107 0.00070

I7 moved by -0.00208 0.01486 -0.00001; energy -168298.814788
Cu1 -0.00003 -0.00108 -0.00130
Sr1 -0.00024 -0.00001 0.00040
I1 0.00059 -0.00385 -0.00409
I2 0.00157 -0.00105 0.00185
I3 0.00038 0.00048 0.00009
I4 -0.00134 0.00078 0.00211
I5 0.00048 0.00084 -0.00403
I6 -0.00054 -0.00006 0.00112
I7 0.02323 -0.03057 0.02983
I8 0.00027 -0.00014 0.00065
I9 -0.00200 0.00380 0.00226
I10 -0.00266 0.00229 -0.00124
I11 0.00148 0.01165 0.00352
I12 0.00032 -0.00040 0.00124
Au1 -0.00078 0.00016 -0.00127
Au2 -0.00010 0.00075 0.00043
Hg1 -0.02240 0.01293 -0.03018
Hg2 -0.00081 0.00232 -0.00104
Hg3 0.00256 0.00117 -0.00033

I7 moved by 0.00208 -0.01486 0.00001; energy -168298.814796
Cu1 0.00000 -0.00113 -0.00115
Sr1 -0.00017 -0.00011 0.00142
I1 -0.00190 -0.00130 0.00154
I2 0.00166 -0.00128 0.00180
I3 0.00045 0.00046 -0.00040
I4 0.00002 -0.00041 -0.00180
I5 0.00010 -0.00260 0.00015
I6 -0.00053 -0.00016 0.00082
I7 -0.02112 0.03045 -0.03044
I8 0.00015 -0.00008 0.00068
I9 -0.00171 0.00080 -0.00513
I10 -0.00256 0.00243 -0.00146
I11 0.00263 -0.01039 0.00193
I12 0.00030 -0.00035 0.00112
Au1 -0.00077 0.00018 -0.00112
Au2 -0.00007 0.00075 0.00063
Hg1 0.02183 -0.01589 0.02903
Hg2 -0.00105 -0.00043 0.00072
Hg3 0.00274 -0.00091 0.00169

I7 moved by -0.00107 -0.00271 0.01471; energy -168298.814494
Cu1 -0.00006 -0.00109 -0.00154
Sr1 -0.00019 -0.00075 -0.00036
I1 -0.00312 -0.00572 0.00552
I2 0.00183 -0.00135 0.00242
I3 0.00033 0.00053 0.00044
I4 -0.00162 0.00187 0.00235
I5 -0.00078 -0.00366 0.00366
I6 -0.00051 0.00009 0.00167
I7 -0.03072 0.02867 -0.07089
I8 0.00042 -0.00016 0.00062
I9 -0.00157 0.00575 0.00218
I10 -0.00256 0.00255 -0.00120
I11 0.00278 -0.00140 0.00128
I12 0.00031 -0.00040 0.00133
Au1 -0.00084 0.00022 -0.00180
Au2 -0.00017 0.00070 0.00026
Hg1 0.03483 -0.02396 0.05493
Hg2 -0.00111 -0.00138 -0.00102
Hg3 0.00275 -0.00051 0.00014

I7 moved by 0.00107 0.00271 -0.01471; energy -168298.814498
Cu1 0.00003 -0.00112 -0.00091
Sr1 -0.00022 0.00063 0.00221
I1 0.00180 0.00076 -0.00837
I2 0.00139 -0.00098 0.00122
I3 0.00050 0.00041 -0.00076
I4 0.00029 -0.00147 -0.00203
I5 0.00130 0.00181 -0.00746
I6 -0.00055 -0.00031 0.00026
I7 0.03400 -0.02978 0.07136
I8 0.00000 -0.00006 0.00070
I9 -0.00215 -0.00124 -0.00506
I10 -0.00266 0.00217 -0.00150
I11 0.00141 0.00258 0.00418
I12 0.00030 -0.00036 0.00102
Au1 -0.00070 0.00011 -0.00058
Au2 0.00001 0.00081 0.00081
Hg1 -0.03656 0.02210 -0.05698
Hg2 -0.00077 0.00315 0.00069
Hg3 0.00256 0.00080 0.00121

I8 moved by 0.01500 0.00002 0.00004; energy -168298.814565
Cu1 -0.00065 0.00047 0.00159
Sr1 -0.00014 -0.00024 0.00030
I1 -0.00020 -0.00277 -0.00076
I2 -0.00115 -0.00279 0.00407
I3 0.00000 0.00186 0.00264
I4 -0.00070 0.00022 0.00039
I5 0.00032 -0.00073 -0.00149
I6 0.00180 0.00025 0.00183
I7 0.00072 -0.00011 -0.00026
I8 -0.06609 -0.03014 -0.02771
I9 -0.00183 0.00241 -0.00142
I10 0.00013 0.00421 -0.00041
I11 0.00206 0.00068 0.00307
I12 0.00062 0.00003 0.00048
Au1 0.02498 -0.01167 0.01998
Au2 0.03870 0.03881 -0.00121
Hg1 -0.00020 -0.00134 -0.00100
Hg2 -0.00087 0.00077 -0.00073
Hg3 0.00251 0.00009 0.00065

I8 moved by -0.01500 -0.00002 -0.00004; energy -168298.814512
Cu1 0.00061 -0.00268 -0.00402
Sr1 -0.00026 0.00012 0.00152
I1 -0.00106 -0.00237 -0.00174
I2 0.00465 0.00041 -0.00030
I3 0.00085 -0.00092 -0.00296
I4 -0.00061 0.00015 -0.00011
I5 0.00025 -0.00100 -0.00246
I6 -0.00290 -0.00040 0.00001
I7 0.00092 -0.00020 -0.00069
I8 0.06749 0.03286 0.02807
I9 -0.00190 0.00216 -0.00144
I10 -0.00534 0.00055 -0.00222
I11 0.00212 0.00052 0.00241
I12 -0.00007 -0.00107 0.00188
Au1 -0.02640 0.01148 -0.02130
Au2 -0.04016 -0.03949 0.00205
Hg1 0.00001 -0.00129 0.00020
Hg2 -0.00101 0.00101 0.00037
Hg3 0.00279 0.00018 0.00072

I8 moved by -0.00208 0.01486 -0.00001; energy -168298.814467
Cu1 -0.00058 0.00027 -0.00111
Sr1 -0.00024 -0.00013 0.00110
I1 -0.00081 -0.00237 -0.00144
I2 0.00377 -0.00047 -0.00722
I3 0.00074 0.00159 0.00469
I4 -0.00059 0.00019 0.00006
I5 0.00029 -0.00074 -0.00205
I6 -0.00063 0.00180 -0.00128
I7 0.00087 -0.00018 -0.00056
I8 -0.02076 -0.08844 0.02643
I9 -0.00192 0.00220 -0.00136
I10 -0.00276 0.00334 0.00193
I11 0.00208 0.00058 0.00274
I12 0.00329 0.01189 0.00258
Au1 -0.01707 0.01492 -0.02768
Au2 0.03267 0.05526 0.00346
Hg1 -0.00006 -0.00128 -0.00018
Hg2 -0.00096 0.00087 -0.00006
Hg3 0.00268 0.00070 -0.00004

I8 moved by 0.00208 -0.01486 0.00001; energy -168298.814335
Cu1 0.00055 -0.00252 -0.00133
Sr1 -0.00016 -0.00002 0.00073
I1 -0.00045 -0.00277 -0.00105
I2 -0.00048 -0.00182 0.01092
I3 0.00009 -0.00061 -0.00500
I4 -0.00072 0.00017 0.00022
I5 0.00028 -0.00098 -0.00189
I6 -0.00046 -0.00197 0.00314
I7 0.00076 -0.00012 -0.00040
I8 0.02300 0.09039 -0.02583
I9 -0.00181 0.00238 -0.00148
I10 -0.00247 0.00135 -0.00459
I11 0.00209 0.00062 0.00274
I12 -0.00274 -0.01282 -0.00025
Au1 0.01587 -0.01470 0.02611
Au2 -0.03494 -0.05569 -0.00251
Hg1 -0.00012 -0.00135 -0.00061
Hg2 -0.00092 0.00091 -0.00031
Hg3 0.00263 -0.00042 0.00140

I8 moved by -0.00107 -0.00271 0.01471; energy -168298.814538
Cu1 0.00010 -0.00147 -0.00164
Sr1 -0.00018 -0.00087 0.00149
I1 -0.00045 -0.00303 -0.00100
I2 -0.00439 -0.00868 0.01566
I3 0.00114 0.00345 0.00393
I4 -0.00060 0.00026 -0.00017
I5 0.00030 -0.00074 -0.00194
I6 -0.00026 -0.00286 0.00455
I7 0.00072 -0.00018 -0.00054
I8 -0.01753 0.04190 -0.06400
I9 -0.00183 0.00215 -0.00167
I10 -0.00217 0.00677 0.00150
I11 0.00203 0.00064 0.00255
I12 -0.00192 -0.00360 -0.00145
Au1 0.02770 -0.02058 0.03962
Au2 -0.00462 -0.01299 0.00165
Hg1 -0.00006 -0.00116 -0.00036
Hg2 -0.00099 0.00076 0.00008
Hg3 0.00301 0.00024 0.00173

I8 moved by 0.00107 0.00271 -0.01471; energy -168298.814516
Cu1 -0.00012 -0.00074 -0.00080
Sr1 -0.00022 0.00076 0.00035
I1 -0.00081 -0.00212 -0.00150
I2 0.00765 0.00614 -0.01170
I3 -0.00035 -0.00257 -0.00429
I4 -0.00071 0.00011 0.00044
I5 0.00027 -0.00099 -0.00202
I6 -0.00085 0.00275 -0.00277
I7 0.00091 -0.00013 -0.00042
I8 0.01606 -0.04089 0.06296
I9 -0.00190 0.00242 -0.00118
I10 -0.00307 -0.00199 -0.00417
I11 0.00215 0.00056 0.00292
I12 0.00249 0.00280 0.00379
Au1 -0.02749 0.01945 -0.03968
Au2 0.00470 0.01486 -0.00072
Hg1 -0.00012 -0.00147 -0.00043
Hg2 -0.00089 0.00102 -0.00043
Hg3 0.00230 0.00003 -0.00035

I9 moved by 0.01500 0.00002 0.00004; energy -168298.814739
Cu1 -0.00006 -0.00109 -0.00128
Sr1 -0.00020 -0.00007 0.00066
I1 -0.00185 -0.00748 -0.00242
I2 0.00289 0.00069 0.00331
I3 0.00042 0.00048 -0.00011
I4 -0.00069 0.00010 0.00038
I5 0.00033 -0.00096 -0.00187
I6 -0.00052 -0.00011 0.00108
I7 0.00327 0.00006 0.00006
I8 0.00024 -0.00016 0.00069
I9 -0.03860 0.02994 -0.04208
I10 -0.00481 0.00258 -0.00563
I11 0.00463 -0.00127 0.00574
I12 0.00044 -0.00050 0.00146
Au1 -0.00076 0.00064 -0.00117
Au2 -0.00006 0.00071 0.00033
Hg1 -0.00044 -0.00258 -0.00021
Hg2 -0.00141 0.00100 -0.00050
Hg3 0.03718 -0.02196 0.04155

I9 moved by -0.01500 -0.00002 -0.00004; energy -168298.814785
Cu1 0.00003 -0.00112 -0.00116
Sr1 -0.00020 -0.00004 0.00117
I1 0.00065 0.00232 -0.00008
I2 0.00035 -0.00304 0.00029
I3 0.00041 0.00046 -0.00022
I4 -0.00062 0.00027 -0.00009
I5 0.00024 -0.00077 -0.00208
I6 -0.00055 -0.00011 0.00085
I7 -0.00163 -0.00036 -0.00099
I8 0.00018 -0.00006 0.00064
I9 0.03576 -0.02636 0.04081
I10 -0.00052 0.00220 0.00274
I11 -0.00046 0.00240 -0.00017
I12 0.00017 -0.00025 0.00089
Au1 -0.00078 -0.00029 -0.00122
Au2 -0.00010 0.00079 0.00074
Hg1 0.00026 -0.00003 -0.00057
Hg2 -0.00046 0.00078 0.00014
Hg3 -0.03271 0.02323 -0.04168

I9 moved by -0.00208 0.01486 -0.00001; energy -168298.814640
Cu1 -0.00004 -0.00106 -0.00133
Sr1 -0.00019 -0.00011 0.00026
I1 -0.00452 0.01613 -0.00230
I2 0.00181 -0.00081 0.00409
I3 0.00039 0.00046 0.00007
I4 -0.00058 0.00023 0.00021
I5 0.00034 -0.00094 -0.00150
I6 -0.00053 -0.00009 0.00119
I7 0.00190 0.00152 0.00342
I8 0.00033 -0.00017 0.00051
I9 0.03163 -0.05145 0.03700
I10 0.00137 0.00181 -0.00177
I11 0.00038 0.00221 0.00097
I12 0.00033 -0.00033 0.00122
Au1 -0.00077 0.00071 -0.00152
Au2 -0.00013 0.00072 0.00033
Hg1 0.00078 0.00405 0.00175
Hg2 -0.00094 0.00097 -0.00036
Hg3 -0.03156 0.02617 -0.04224

I9 moved by 0.00208 -0.01486 0.00001; energy -168298.814581
Cu1 0.00001 -0.00115 -0.00112
Sr1 -0.00021 -0.00001 0.00157
I1 0.00313 -0.02113 -0.00032
I2 0.00141 -0.00149 -0.00045
I3 0.00044 0.00048 -0.00039
I4 -0.00073 0.00013 0.00008
I5 0.00023 -0.00079 -0.00244
I6 -0.00054 -0.00013 0.00073
I7 -0.00027 -0.00183 -0.00433
I8 0.00009 -0.00004 0.00080
I9 -0.03445 0.05534 -0.03885
I10 -0.00663 0.00288 -0.00099
I11 0.00385 -0.00105 0.00459
I12 0.00029 -0.00043 0.00113
Au1 -0.00077 -0.00040 -0.00088
Au2 -0.00003 0.00078 0.00074
Hg1 -0.00089 -0.00629 -0.00231
Hg2 -0.00095 0.00082 -0.00001
Hg3 0.03602 -0.02568 0.04244

I9 moved by -0.00107 -0.00271 0.01471; energy -168298.814479
Cu1 -0.00008 -0.00109 -0.00165
Sr1 -0.00019 -0.00024 -0.00041
I1 -0.00068 -0.00651 -0.00408
I2 0.00218 0.00169 0.00474
I3 0.00039 0.00047 0.00039
I4 -0.00094 0.00032 0.00072
I5 0.00037 -0.00085 -0.00141
I6 -0.00054 -0.00005 0.00143
I7 0.00166 0.00340 0.00322
I8 0.00020 -0.00003 0.00045
I9 -0.04379 0.04032 -0.07062
I10 -0.00783 -0.00101 0.00206
I11 0.00412 -0.00057 0.00619
I12 0.00044 -0.00065 0.00152
Au1 -0.00073 -0.00009 -0.00132
Au2 -0.00006 0.00082 0.00027
Hg1 -0.00038 -0.00516 0.00003
Hg2 -0.00083 0.00025 -0.00081
Hg3 0.04669 -0.03101 0.05928

I9 moved by 0.00107 0.00271 -0.01471; energy -168298.814512
Cu1 0.00005 -0.00113 -0.00079
Sr1 -0.00021 0.00013 0.00225
I1 -0.00056 0.00138 0.00161
I2 0.00103 -0.00407 -0.00113
I3 0.00045 0.00048 -0.00072
I4 -0.00037 0.00005 -0.00043
I5 0.00020 -0.00088 -0.00255
I6 -0.00053 -0.00017 0.00050
I7 -0.00004 -0.00364 -0.00411
I8 0.00023 -0.00019 0.00087
I9 0.04215 -0.03740 0.06973
I10 0.00258 0.00587 -0.00504
I11 0.00013 0.00170 -0.00061
I12 0.00017 -0.00010 0.00083
Au1 -0.00081 0.00043 -0.00108
Au2 -0.00011 0.00068 0.00080
Hg1 0.00019 0.00253 -0.00081
Hg2 -0.00105 0.00152 0.00046
Hg3 -0.04349 0.03283 -0.05978

I10 moved by 0.01500 0.00002 0.00004; energy -168298.814665
Cu1 -0.00045 -0.00117 -0.00140
Sr1 -0.00021 -0.00012 0.00057
I1 0.00179 -0.00062 0.00086
I2 0.00211 -0.00328 0.00115
I3 0.00055 0.00047 0.00000
I4 -0.00065 0.00019 0.00029
I5 0.00030 -0.00081 -0.00176
I6 -0.00050 -0.00011 0.00098
I7 0.00078 -0.00021 -0.00044
I8 0.00295 0.00012 0.00135
I9 -0.00397 0.00598 -0.00611
I10 -0.04730 0.01848 -0.04498
I11 0.00214 0.00049 0.00330
I12 0.00328 -0.00075 0.00277
Au1 -0.00171 -0.00060 -0.00066
Au2 0.00020 0.00089 0.00021
Hg1 -0.00010 -0.00047 -0.00044
Hg2 -0.00089 0.00088 -0.00049
Hg3 0.04170 -0.01934 0.04482

I10 moved by -0.01500 -0.00002 -0.00004; energy -168298.814756
Cu1 0.00044 -0.00104 -0.00105
Sr1 -0.00020 0.00000 0.00125
I1 -0.00307 -0.00449 -0.00330
I2 0.00107 0.00095 0.00249
I3 0.00028 0.00047 -0.00033
I4 -0.00066 0.00017 0.00000
I5 0.00028 -0.00091 -0.00217
I6 -0.00057 -0.00011 0.00096
I7 0.00085 -0.00010 -0.00052
I8 -0.00253 -0.00037 -0.00008
I9 0.00032 -0.00148 0.00344
I10 0.04087 -0.01299 0.04021
I11 0.00205 0.00070 0.00220
I12 -0.00269 0.00005 -0.00053
Au1 0.00018 0.00089 -0.00174
Au2 -0.00036 0.00062 0.00085
Hg1 -0.00008 -0.00217 -0.00035
Hg2 -0.00099 0.00091 0.00012
Hg3 -0.03520 0.01890 -0.04142

I10 moved by -0.00208 0.01486 -0.00001; energy -168298.814833
Cu1 -0.00017 -0.00081 -0.00092
Sr1 -0.00020 -0.00008 0.00048
I1 -0.00011 -0.00049 0.00252
I2 -0.00146 0.01371 0.00064
I3 0.00041 0.00043 -0.00024
I4 -0.00069 0.00018 0.00029
I5 0.00030 -0.00085 -0.00171
I6 -0.00045 -0.00004 0.00107
I7 0.00072 -0.00023 -0.00032
I8 0.00163 0.00112 0.00531
I9 -0.00133 0.00125 -0.00429
I10 0.01895 -0.02926 0.02594
I11 0.00204 0.00087 0.00293
I12 -0.00016 0.00023 -0.00059
Au1 -0.00051 0.00035 -0.00129
Au2 0.00044 0.00150 0.00078
Hg1 -0.00023 -0.00047 -0.00161
Hg2 -0.00090 0.00091 -0.00052
Hg3 -0.01827 0.01169 -0.02847

I10 moved by 0.00208 -0.01486 0.00001; energy -168298.814735
Cu1 0.00015 -0.00141 -0.00152
Sr1 -0.00020 -0.00003 0.00137
I1 -0.00117 -0.00471 -0.00502
I2 0.00482 -0.01615 0.00312
I3 0.00043 0.00052 -0.00009
I4 -0.00061 0.00018 -0.00002
I5 0.00027 -0.00088 -0.00224
I6 -0.00062 -0.00018 0.00086
I7 0.00092 -0.00008 -0.00064
I8 -0.00120 -0.00131 -0.00405
I9 -0.00233 0.00331 0.00150
I10 -0.02445 0.03394 -0.02894
I11 0.00213 0.00033 0.00253
I12 0.00076 -0.00095 0.00290
Au1 -0.00111 -0.00015 -0.00116
Au2 -0.00062 -0.00005 0.00026
Hg1 0.00005 -0.00216 0.00083
Hg2 -0.00099 0.00088 0.00018
Hg3 0.02377 -0.01108 0.03015

I10 moved by -0.00107 -0.00271 0.01471; energy -168298.814431
Cu1 0.00015 -0.00112 -0.00192
Sr1 -0.00016 -0.00038 -0.00097
I1 0.00056 0.00147 0.00280
I2 0.00163 -0.00429 0.00125
I3 0.00032 0.00036 0.00088
I4 -0.00079 0.00025 0.00101
I5 0.00037 -0.00060 -0.00095
I6 -0.00065 -0.00001 0.00139
I7 0.00095 -0.00001 -0.00033
I8 0.00058 0.00297 0.00325
I9 -0.00583 0.00108 0.00277
I10 -0.04503 0.02836 -0.07829
I11 0.00232 0.00038 0.00423
I12 0.00107 -0.00245 0.00439
Au1 -0.00083 -0.00257 -0.00165
Au2 -0.00027 0.00106 0.00164
Hg1 -0.00001 -0.00157 -0.00106
Hg2 -0.00073 0.00066 -0.00201
Hg3 0.04636 -0.02356 0.06357

I10 moved by 0.00107 0.00271 -0.01471; energy -168298.814511
Cu1 -0.00018 -0.00108 -0.00052
Sr1 -0.00024 0.00026 0.00281
I1 -0.00182 -0.00655 -0.00527
I2 0.00158 0.00198 0.00238
I3 0.00051 0.00059 -0.00122
I4 -0.00052 0.00012 -0.00073
I5 0.00021 -0.00113 -0.00300
I6 -0.00042 -0.00021 0.00054
I7 0.00069 -0.00030 -0.00063
I8 -0.00012 -0.00325 -0.00194
I9 0.00215 0.00334 -0.00535
I10 0.03762 -0.02271 0.07341
I11 0.00186 0.00082 0.00124
I12 -0.00049 0.00177 -0.00215
Au1 -0.00072 0.00291 -0.00075
Au2 0.00012 0.00044 -0.00062
Hg1 -0.00016 -0.00107 0.00028
Hg2 -0.00116 0.00112 0.00166
Hg3 -0.03890 0.02296 -0.06015

I11 moved by 0.01500 0.00002 0.00004; energy -168298.814790
Cu1 -0.00003 -0.00118 -0.00128
Sr1 -0.00025 -0.00081 0.00160
I1 -0.00033 -0.00197 -0.00001
I2 0.00160 -0.00109 0.00183
I3 0.00045 0.00041 -0.00061
I4 -0.00391 -0.00446 0.00763
I5 0.00155 -0.00547 -0.00627
I6 -0.00054 0.00001 0.00083
I7 0.00305 -0.00044 0.00033
I8 0.00018 -0.00012 0.00059
I9 0.00071 0.00092 0.00052
I10 -0.00256 0.00232 -0.00111
I11 -0.03560 -0.00446 0.03277
I12 0.00031 -0.00037 0.00117
Au1 -0.00079 0.00008 -0.00113
Au2 -0.00008 0.00072 0.00060
Hg1 -0.00018 -0.00028 -0.00037
Hg2 0.03439 0.01630 -0.03841
Hg3 0.00201 -0.00010 0.00134

I11 moved by -0.01500 -0.00002 -0.00004; energy -168298.814719
Cu1 0.00000 -0.00103 -0.00117
Sr1 -0.00016 0.00068 0.00023
I1 -0.00090 -0.00318 -0.00248
I2 0.00163 -0.00124 0.00182
I3 0.00038 0.00053 0.00030
I4 0.00247 0.00477 -0.00717
I5 -0.00092 0.00376 0.00237
I6 -0.00053 -0.00022 0.00110
I7 -0.00145 0.00006 -0.00129
I8 0.00024 -0.00010 0.00073
I9 -0.00439 0.00371 -0.00342
I10 -0.00265 0.00240 -0.00158
I11 0.04116 0.00615 -0.02961
I12 0.00030 -0.00038 0.00118
Au1 -0.00076 0.00025 -0.00126
Au2 -0.00009 0.00078 0.00047
Hg1 0.00001 -0.00235 -0.00041
Hg2 -0.03764 -0.01495 0.04018
Hg3 0.00328 0.00037 0.00002

I11 moved by -0.00208 0.01486 -0.00001; energy -168298.814859
Cu1 -0.00001 -0.00094 -0.00125
Sr1 -0.00015 0.00107 -0.00037
I1 0.00135 -0.00134 0.00281
I2 0.00173 -0.00125 0.00198
I3 0.00034 0.00056 0.00053
I4 0.00002 0.00000 -0.00508
I5 -0.00082 0.00382 0.00360
I6 -0.00052 -0.00040 0.00104
I7 -0.00183 0.01051 -0.00078
I8 0.00029 -0.00012 0.00072
I9 -0.00406 0.00387 -0.00275
I10 -0.00272 0.00262 -0.00157
I11 0.00200 -0.02495 0.00945
I12 0.00031 -0.00042 0.00122
Au1 -0.00079 0.00020 -0.00138
Au2 -0.00011 0.00080 0.00034
Hg1 0.00068 0.00328 0.00008
Hg2 0.00109 0.00298 -0.00836
Hg3 0.00320 -0.00027 -0.00021

I11 moved by 0.00208 -0.01486 0.00001; energy -168298.814843
Cu1 -0.00002 -0.00128 -0.00119
Sr1 -0.00025 -0.00119 0.00223
I1 -0.00265 -0.00380 -0.00536
I2 0.00149 -0.00109 0.00166
I3 0.00049 0.00039 -0.00087
I4 -0.00138 0.00035 0.00538
I5 0.00138 -0.00557 -0.00751
I6 -0.00055 0.00018 0.00088
I7 0.00362 -0.01093 -0.00013
I8 0.00013 -0.00010 0.00061
I9 0.00029 0.00073 -0.00015
I10 -0.00250 0.00210 -0.00114
I11 0.00190 0.02634 -0.00347
I12 0.00031 -0.00033 0.00113
Au1 -0.00075 0.00014 -0.00100
Au2 -0.00005 0.00070 0.00073
Hg1 -0.00090 -0.00623 -0.00106
Hg2 -0.00267 -0.00095 0.00769
Hg3 0.00212 0.00053 0.00158

I11 moved by -0.00107 -0.00271 0.01471; energy -168298.814475
Cu1 -0.00009 -0.00093 -0.00186
Sr1 -0.00006 -0.00045 -0.00145
I1 0.00137 -0.00051 0.00240
I2 0.00176 -0.00077 0.00230
I3 0.00025 0.00021 0.00144
I4 0.00301 -0.00046 0.00714
I5 -0.00143 0.00612 0.00372
I6 -0.00049 0.00035 0.00193
I7 -0.00014 -0.00146 -0.00191
I8 0.00052 -0.00007 0.00051
I9 0.00114 0.00079 0.00194
I10 -0.00206 0.00259 0.00023
I11 0.03782 0.01667 -0.07465
I12 0.00034 -0.00056 0.00155
Au1 -0.00089 -0.00038 -0.00202
Au2 -0.00018 0.00073 0.00003
Hg1 -0.00025 -0.00350 -0.00074
Hg2 -0.04200 -0.01760 0.06010
Hg3 0.00137 -0.00077 -0.00066

I11 moved by 0.00107 0.00271 -0.01471; energy -168298.814408
Cu1 0.00006 -0.00129 -0.00058
Sr1 -0.00034 0.00033 0.00333
I1 -0.00266 -0.00468 -0.00494
I2 0.00146 -0.00157 0.00134
I3 0.00058 0.00074 -0.00179
I4 -0.00436 0.00071 -0.00655
I5 0.00197 -0.00775 -0.00763
I6 -0.00058 -0.00057 -0.00001
I7 0.00177 0.00118 0.00098
I8 -0.00010 -0.00015 0.00082
I9 -0.00494 0.00386 -0.00488
I10 -0.00317 0.00213 -0.00296
I11 -0.03113 -0.01500 0.07774
I12 0.00027 -0.00019 0.00080
Au1 -0.00065 0.00073 -0.00036
Au2 0.00001 0.00077 0.00104
Hg1 0.00008 0.00089 -0.00010
Hg2 0.03777 0.01885 -0.05826
Hg3 0.00395 0.00104 0.00202

I12 moved by 0.01500 0.00002 0.00004; energy -168298.814527
Cu1 0.01733 -0.00560 0.00353
Sr1 -0.00099 0.00006 0.00057
I1 -0.00061 -0.00251 -0.00128
I2 0.00236 -0.00108 0.00274
I3 0.00674 0.00050 -0.00195
I4 -0.00048 0.00023 0.00026
I5 0.00022 -0.00085 -0.00190
I6 0.00538 0.00045 0.00038
I7 0.00082 -0.00014 -0.00047
I8 0.00065 0.00310 -0.00099
I9 -0.00173 0.00232 -0.00127
I10 0.00038 0.00228 -0.00030
I11 0.00210 0.00060 0.00278
I12 -0.06085 -0.04021 -0.00515
Au1 -0.00273 0.00072 0.00055
Au2 0.03044 0.04087 0.00219
Hg1 -0.00009 -0.00137 -0.00038
Hg2 -0.00097 0.00088 -0.00025
Hg3 0.00205 -0.00022 0.00095

I12 moved by -0.01500 -0.00002 -0.00004; energy -168298.814639
Cu1 -0.01795 0.00364 -0.00775
Sr1 0.00058 -0.00017 0.00120
I1 -0.00065 -0.00264 -0.00122
I2 0.00085 -0.00124 0.00090
I3 -0.00589 0.00048 0.00149
I4 -0.00082 0.00013 0.00002
I5 0.00035 -0.00089 -0.00204
I6 -0.00648 -0.00078 0.00141
I7 0.00081 -0.00016 -0.00048
I8 -0.00003 -0.00312 0.00233
I9 -0.00200 0.00225 -0.00158
I10 -0.00559 0.00239 -0.00232
I11 0.00208 0.00060 0.00270
I12 0.06141 0.03747 0.00946
Au1 0.00119 -0.00039 -0.00300
Au2 -0.03012 -0.03768 -0.00102
Hg1 -0.00009 -0.00126 -0.00042
Hg2 -0.00091 0.00091 -0.00012
Hg3 0.00325 0.00048 0.00042

I12 moved by -0.00208 0.01486 -0.00001; energy -168298.814339
Cu1 -0.00104 -0.00076 -0.01042
Sr1 -0.00009 0.00164 0.00056
I1 -0.00069 -0.00269 -0.00131
I2 0.00310 -0.00043 0.00372
I3 0.00025 0.00332 -0.00773
I4 -0.00056 0.00008 0.00030
I5 0.00029 -0.00113 -0.00213
I6 -0.00125 0.00422 0.00932
I7 0.00081 -0.00018 -0.00050
I8 0.00074 0.01196 0.00000
I9 -0.00201 0.00232 -0.00172
I10 -0.00341 0.00289 -0.00354
I11 0.00209 0.00055 0.00255
I12 -0.03075 -0.09092 0.01107
Au1 -0.00196 0.00267 0.00254
Au2 0.03251 0.06624 -0.00330
Hg1 -0.00007 -0.00123 -0.00028
Hg2 -0.00099 0.00118 0.00001
Hg3 0.00304 0.00028 0.00087

I12 moved by 0.00208 -0.01486 0.00001; energy -168298.814486
Cu1 0.00085 -0.00151 0.00802
Sr1 -0.00032 -0.00176 0.00125
I1 -0.00057 -0.00246 -0.00118
I2 0.00013 -0.00191 -0.00007
I3 0.00058 -0.00236 0.00738
I4 -0.00075 0.00029 -0.00002
I5 0.00028 -0.00060 -0.00181
I6 0.00019 -0.00441 -0.00742
I7 0.00083 -0.00013 -0.00045
I8 -0.00024 -0.01204 0.00133
I9 -0.00172 0.00226 -0.00112
I10 -0.00179 0.00181 0.00087
I11 0.00209 0.00065 0.00294
I12 0.02911 0.08712 -0.00849
Au1 0.00042 -0.00226 -0.00486
Au2 -0.03034 -0.06187 0.00404
Hg1 -0.00011 -0.00141 -0.00052
Hg2 -0.00090 0.00061 -0.00038
Hg3 0.00226 0.00000 0.00049

I12 moved by -0.00107 -0.00271 0.01471; energy -168298.814738
Cu1 0.00551 -0.00217 0.01833
Sr1 -0.00012 -0.00147 0.00064
I1 -0.00057 -0.00244 -0.00115
I2 0.00183 -0.00063 0.00307
I3 0.00004 -0.00461 0.01039
I4 -0.00085 0.00013 0.00035
I5 0.00032 -0.00060 -0.00170
I6 -0.00131 0.00657 0.00752
I7 0.00082 -0.00009 -0.00030
I8 -0.00059 -0.00131 -0.00146
I9 -0.00157 0.00236 -0.00100
I10 -0.00111 0.00073 0.00212
I11 0.00208 0.00065 0.00316
I12 0.00471 0.02832 -0.03974
Au1 -0.00100 0.00073 -0.00090
Au2 -0.00928 -0.02488 0.00190
Hg1 -0.00015 -0.00152 -0.00089
Hg2 -0.00083 0.00074 -0.00081
Hg3 0.00206 -0.00049 0.00049

I12 moved by 0.00107 0.00271 -0.01471; energy -168298.814656
Cu1 -0.00578 0.00003 -0.02142
Sr1 -0.00029 0.00138 0.00116
I1 -0.00069 -0.00270 -0.00134
I2 0.00138 -0.00168 0.00058
I3 0.00080 0.00571 -0.01091
I4 -0.00046 0.00023 -0.00006
I5 0.00025 -0.00113 -0.00223
I6 0.00029 -0.00692 -0.00563
I7 0.00081 -0.00022 -0.00065
I8 0.00103 0.00107 0.00283
I9 -0.00215 0.00221 -0.00184
I10 -0.00406 0.00392 -0.00471
I11 0.00210 0.00055 0.00232
I12 -0.00390 -0.02901 0.04257
Au1 -0.00053 -0.00039 -0.00150
Au2 0.00906 0.02628 -0.00057
Hg1 -0.00003 -0.00111 0.00010
Hg2 -0.00106 0.00105 0.00044
Hg3 0.00323 0.00075 0.00087

Au1 moved by 0.01500 0.00002 0.00004; energy -168298.814315
Cu1 0.00012 -0.00146 -0.00209
Sr1 -0.00017 -0.00074 0.00146
I1 -0.00147 -0.00327 -0.00118
I2 0.06615 -0.01674 0.02769
I3 -0.00006 0.00089 0.00143
I4 -0.00065 0.00018 0.00002
I5 0.00028 -0.00072 -0.00204
I6 -0.00090 0.00061 0.00020
I7 0.00081 -0.00016 -0.00055
I8 0.02585 -0.01278 0.02767
I9 -0.00185 0.00229 -0.00138
I10 -0.00356 0.00253 -0.00145
I11 0.00207 0.00058 0.00261
I12 -0.00162 -0.00186 0.00053
Au1 -0.10296 0.04038 -0.03765
Au2 0.01566 -0.00958 -0.01705
Hg1 0.00002 -0.00129 -0.00010
Hg2 -0.00096 0.00082 0.00002
Hg3 0.00325 0.00033 0.00189

Au1 moved by -0.01500 -0.00002 -0.00004; energy -168298.814241
Cu1 -0.00017 -0.00074 -0.00036
Sr1 -0.00023 0.00062 0.00036
I1 0.00021 -0.00188 -0.00133
I2 -0.06109 0.01237 -0.02056
I3 0.00088 0.00005 -0.00175
I4 -0.00066 0.00019 0.00026
I5 0.00029 -0.00101 -0.00190
I6 -0.00019 -0.00081 0.00172
I7 0.00083 -0.00015 -0.00040
I8 -0.02549 0.01334 -0.02764
I9 -0.00187 0.00229 -0.00146
I10 -0.00166 0.00219 -0.00125
I11 0.00210 0.00062 0.00288
I12 0.00228 0.00106 0.00183
Au1 0.09941 -0.03827 0.03385
Au2 -0.01557 0.01060 0.01735
Hg1 -0.00021 -0.00135 -0.00070
Hg2 -0.00092 0.00096 -0.00039
Hg3 0.00207 -0.00007 -0.00050

Au1 moved by -0.00208 0.01486 -0.00001; energy -168298.814645
Cu1 -0.00065 -0.00025 0.00046
Sr1 -0.00022 0.00049 0.00117
I1 -0.00100 -0.00303 -0.00204
I2 -0.02702 0.01419 -0.01791
I3 0.00088 0.00053 -0.00191
I4 -0.00063 0.00015 -0.00012
I5 0.00026 -0.00109 -0.00232
I6 -0.00059 -0.00050 0.00085
I7 0.00084 -0.00016 -0.00041
I8 -0.01506 0.01498 -0.02226
I9 -0.00140 0.00290 -0.00155
I10 -0.00322 0.00251 -0.00417
I11 0.00200 0.00062 0.00219
I12 0.00111 0.00235 0.00232
Au1 0.05182 -0.03706 0.02202
Au2 -0.00974 0.00591 0.01761
Hg1 -0.00014 -0.00153 -0.00003
Hg2 -0.00100 0.00104 0.00037
Hg3 0.00376 -0.00203 0.00574

Au1 moved by 0.00208 -0.01486 0.00001; energy -168298.814777
Cu1 0.00066 -0.00199 -0.00295
Sr1 -0.00018 -0.00062 0.00067
I1 -0.00027 -0.00213 -0.00047
I2 0.03127 -0.01651 0.02205
I3 -0.00005 0.00042 0.00161
I4 -0.00068 0.00022 0.00039
I5 0.00031 -0.00064 -0.00163
I6 -0.00049 0.00029 0.00107
I7 0.00079 -0.00015 -0.00054
I8 0.01496 -0.01505 0.02265
I9 -0.00232 0.00166 -0.00131
I10 -0.00202 0.00226 0.00139
I11 0.00217 0.00058 0.00328
I12 -0.00052 -0.00313 0.00000
Au1 -0.05414 0.03731 -0.02344
Au2 0.00985 -0.00443 -0.01700
Hg1 -0.00005 -0.00109 -0.00076
Hg2 -0.00088 0.00075 -0.00071
Hg3 0.00157 0.00226 -0.00429

Au1 moved by -0.00107 -0.00271 0.01471; energy -168298.814487
Cu1 -0.00035 -0.00146 -0.00070
Sr1 -0.00024 0.00041 0.00246
I1 -0.00039 -0.00202 -0.00176
I2 0.03142 -0.01941 0.03689
I3 0.00071 0.00002 -0.00254
I4 -0.00052 0.00007 -0.00032
I5 0.00020 -0.00109 -0.00312
I6 -0.00052 0.00094 0.00031
I7 0.00093 -0.00020 -0.00109
I8 0.01983 -0.02467 0.03759
I9 -0.00192 0.00187 -0.00158
I10 -0.00188 0.00234 -0.00125
I11 0.00217 0.00042 0.00199
I12 0.00208 0.00310 0.00217
Au1 -0.03579 0.02088 -0.09732
Au2 -0.01750 0.01678 0.02577
Hg1 0.00021 -0.00118 0.00084
Hg2 -0.00110 0.00119 0.00108
Hg3 0.00266 0.00203 0.00059

Au1 moved by 0.00107 0.00271 -0.01471; energy -168298.814146
Cu1 0.00031 -0.00074 -0.00169
Sr1 -0.00016 -0.00052 -0.00064
I1 -0.00085 -0.00313 -0.00073
I2 -0.02717 0.01645 -0.03263
I3 0.00012 0.00090 0.00220
I4 -0.00079 0.00030 0.00060
I5 0.00037 -0.00064 -0.00082
I6 -0.00056 -0.00115 0.00162
I7 0.00070 -0.00010 0.00014
I8 -0.02108 0.02587 -0.03874
I9 -0.00181 0.00272 -0.00126
I10 -0.00334 0.00240 -0.00146
I11 0.00201 0.00078 0.00349
I12 -0.00146 -0.00400 0.00018
Au1 0.03367 -0.02020 0.09876
Au2 0.01858 -0.01629 -0.02668
Hg1 -0.00040 -0.00146 -0.00163
Hg2 -0.00078 0.00060 -0.00145
Hg3 0.00265 -0.00176 0.00078

Au2 moved by 0.01500 0.00002 0.00004; energy -168298.814344
Cu1 0.00533 -0.00992 -0.00751
Sr1 -0.00022 0.00016 0.00122
I1 -0.00057 -0.00242 -0.00137
I2 0.00155 -0.00142 0.00137
I3 0.00059 0.00038 -0.00481
I4 -0.00061 0.00017 0.00003
I5 0.00026 -0.00088 -0.00215
I6 -0.00071 0.00033 0.00111
I7 0.00085 -0.00017 -0.00057
I8 0.04028 0.04089 0.00616
I9 -0.00184 0.00224 -0.00141
I10 -0.00232 0.00292 -0.00143
I11 0.00210 0.00057 0.00263
I12 0.03034 0.03470 0.00068
Au1 0.01469 -0.00726 -0.01924
Au2 -0.09134 -0.06019 0.02509
Hg1 -0.00005 -0.00131 -0.00019
Hg2 -0.00097 0.00095 0.00002
Hg3 0.00266 0.00027 0.00038

Au2 moved by -0.01500 -0.00002 -0.00004; energy -168298.814372
Cu1 -0.00555 0.00747 0.00498
Sr1 -0.00019 -0.00026 0.00063
I1 -0.00069 -0.00273 -0.00114
I2 0.00162 -0.00095 0.00227
I3 0.00022 0.00056 0.00444
I4 -0.00069 0.00019 0.00024
I5 0.00031 -0.00085 -0.00181
I6 -0.00037 -0.00057 0.00081
I7 0.00078 -0.00014 -0.00039
I8 -0.03854 -0.03855 -0.00469
I9 -0.00188 0.00234 -0.00144
I10 -0.00288 0.00177 -0.00130
I11 0.00208 0.00063 0.00284
I12 -0.03024 -0.03734 0.00174
Au1 -0.01653 0.00809 0.01790
Au2 0.09094 0.06084 -0.02512
Hg1 -0.00013 -0.00132 -0.00058
Hg2 -0.00092 0.00084 -0.00037
Hg3 0.00265 0.00000 0.00100

Au2 moved by -0.00208 0.01486 -0.00001; energy -168298.814043
Cu1 -0.01057 0.02011 0.02027
Sr1 -0.00018 -0.00089 0.00241
I1 -0.00065 -0.00238 -0.00132
I2 0.00583 -0.00131 0.00272
I3 -0.00102 0.00073 0.00428
I4 -0.00063 0.00034 -0.00009
I5 0.00034 -0.00053 -0.00173
I6 -0.00094 -0.00245 -0.00068
I7 0.00085 -0.00015 -0.00052
I8 0.03459 0.05624 -0.00002
I9 -0.00190 0.00226 -0.00136
I10 -0.00252 0.00308 -0.00088
I11 0.00205 0.00065 0.00274
I12 0.03376 0.06265 -0.00881
Au1 -0.01313 0.00503 0.01838
Au2 -0.04731 -0.14277 -0.03536
Hg1 -0.00008 -0.00136 -0.00036
Hg2 -0.00097 0.00059 -0.00009
Hg3 0.00247 0.00020 0.00042

Au2 moved by 0.00208 -0.01486 0.00001; energy -168298.813990
Cu1 0.01132 -0.02400 -0.02412
Sr1 -0.00022 0.00078 -0.00056
I1 -0.00061 -0.00276 -0.00119
I2 -0.00258 -0.00102 0.00083
I3 0.00184 0.00029 -0.00463
I4 -0.00068 0.00003 0.00036
I5 0.00023 -0.00120 -0.00222
I6 -0.00012 0.00222 0.00259
I7 0.00079 -0.00016 -0.00044
I8 -0.03192 -0.05455 0.00152
I9 -0.00183 0.00231 -0.00149
I10 -0.00270 0.00165 -0.00182
I11 0.00212 0.00055 0.00273
I12 -0.03557 -0.06636 0.01143
Au1 0.01126 -0.00465 -0.02005
Au2 0.04685 0.14689 0.03681
Hg1 -0.00009 -0.00127 -0.00041
Hg2 -0.00091 0.00120 -0.00025
Hg3 0.00283 0.00008 0.00093

Au2 moved by -0.00107 -0.00271 0.01471; energy -168298.814549
Cu1 -0.00681 0.01527 0.00771
Sr1 -0.00022 0.00328 0.00056
I1 -0.00100 -0.00263 -0.00160
I2 0.00201 -0.00255 0.00914
I3 0.00045 -0.00311 0.00503
I4 -0.00054 0.00000 0.00013
I5 0.00016 -0.00169 -0.00305
I6 -0.00030 -0.00003 0.00335
I7 0.00087 -0.00024 -0.00074
I8 -0.01125 -0.01139 0.00194
I9 -0.00206 0.00206 -0.00176
I10 -0.00297 0.00238 -0.00028
I11 0.00216 0.00041 0.00221
I12 -0.00741 -0.01911 0.00370
Au1 -0.01766 0.01533 0.02571
Au2 0.04278 0.00061 -0.05425
Hg1 0.00004 -0.00108 0.00044
Hg2 -0.00102 0.00157 0.00058
Hg3 0.00278 0.00093 0.00120

Au2 moved by 0.00107 0.00271 -0.01471; energy -168298.814697
Cu1 0.00690 -0.01811 -0.01015
Sr1 -0.00018 -0.00344 0.00130
I1 -0.00026 -0.00251 -0.00090
I2 0.00116 0.00021 -0.00542
I3 0.00038 0.00415 -0.00556
I4 -0.00077 0.00037 0.00014
I5 0.00042 -0.00002 -0.00088
I6 -0.00077 -0.00018 -0.00144
I7 0.00076 -0.00006 -0.00021
I8 0.01171 0.01106 -0.00042
I9 -0.00167 0.00251 -0.00109
I10 -0.00225 0.00233 -0.00241
I11 0.00202 0.00079 0.00327
I12 0.00795 0.01823 -0.00154
Au1 0.01484 -0.01399 -0.02632
Au2 -0.04167 0.00068 0.05366
Hg1 -0.00022 -0.00155 -0.00123
Hg2 -0.00086 0.00021 -0.00093
Hg3 0.00252 -0.00065 0.00016

Hg1 moved by 0.01500 0.00002 0.00004; energy -168298.814495
Cu1 0.00000 -0.00114 -0.00110
Sr1 -0.00021 -0.00003 0.00179
I1 0.02796 -0.02442 0.03932
I2 0.00135 -0.00120 0.00159
I3 0.00045 0.00045 -0.00046
I4 -0.00059 0.00011 0.00006
I5 -0.00056 -0.00057 -0.00262
I6 -0.00056 -0.00013 0.00069
I7 0.04524 -0.01699 0.03755
I8 0.00010 -0.00009 0.00069
I9 -0.00220 0.00311 -0.00158
I10 -0.00262 0.00222 -0.00130
I11 0.00199 0.00137 0.00269
I12 0.00031 -0.00036 0.00111
Au1 -0.00065 0.00014 -0.00087
Au2 -0.00005 0.00076 0.00068
Hg1 -0.07245 0.03486 -0.07940
Hg2 -0.00092 0.00086 -0.00039
Hg3 0.00338 0.00107 0.00156

Hg1 moved by -0.01500 -0.00002 -0.00004; energy -168298.814510
Cu1 -0.00003 -0.00107 -0.00134
Sr1 -0.00020 -0.00008 0.00005
I1 -0.02966 0.02011 -0.04343
I2 0.00184 -0.00112 0.00203
I3 0.00038 0.00050 0.00014
I4 -0.00071 0.00025 0.00021
I5 0.00116 -0.00117 -0.00133
I6 -0.00051 -0.00009 0.00124
I7 -0.04194 0.01552 -0.03582
I8 0.00032 -0.00012 0.00063
I9 -0.00151 0.00150 -0.00125
I10 -0.00260 0.00250 -0.00140
I11 0.00219 -0.00022 0.00276
I12 0.00031 -0.00039 0.00124
Au1 -0.00088 0.00020 -0.00151
Au2 -0.00012 0.00074 0.00039
Hg1 0.07100 -0.03715 0.07755
Hg2 -0.00096 0.00094 0.00004
Hg3 0.00193 -0.00082 -0.00022

Hg1 moved by -0.00208 0.01486 -0.00001; energy -168298.814718
Cu1 0.00000 -0.00115 -0.00104
Sr1 -0.00022 -0.00007 0.00152
I1 -0.02194 0.01814 -0.03194
I2 0.00155 -0.00101 0.00108
I3 0.00045 0.00054 -0.00056
I4 -0.00094 0.00046 -0.00031
I5 0.00033 -0.00232 -0.00310
I6 -0.00053 -0.00016 0.00079
I7 -0.02403 0.01402 -0.02784
I8 0.00020 -0.00008 0.00082
I9 -0.00308 0.00705 -0.00447
I10 -0.00177 0.00334 -0.00136
I11 0.00315 0.00549 0.00152
I12 0.00025 -0.00030 0.00099
Au1 -0.00076 -0.00005 -0.00113
Au2 -0.00008 0.00071 0.00075
Hg1 0.04552 -0.03690 0.05529
Hg2 -0.00165 -0.00061 0.00395
Hg3 0.00354 -0.00708 0.00508

Hg1 moved by 0.00208 -0.01486 0.00001; energy -168298.814745
Cu1 -0.00003 -0.00107 -0.00140
Sr1 -0.00018 -0.00004 0.00032
I1 0.01999 -0.02328 0.02841
I2 0.00166 -0.00131 0.00256
I3 0.00038 0.00041 0.00023
I4 -0.00038 -0.00010 0.00057
I5 0.00026 0.00054 -0.00085
I6 -0.00053 -0.00006 0.00113
I7 0.02628 -0.01395 0.02735
I8 0.00022 -0.00014 0.00050
I9 -0.00065 -0.00270 0.00159
I10 -0.00345 0.00137 -0.00133
I11 0.00107 -0.00408 0.00399
I12 0.00036 -0.00046 0.00137
Au1 -0.00078 0.00038 -0.00125
Au2 -0.00008 0.00079 0.00033
Hg1 -0.04561 0.03384 -0.05554
Hg2 -0.00026 0.00238 -0.00420
Hg3 0.00175 0.00749 -0.00378

Hg1 moved by -0.00107 -0.00271 0.01471; energy -168298.814164
Cu1 0.00006 -0.00127 -0.00038
Sr1 -0.00027 0.00047 0.00587
I1 0.03304 -0.03272 0.05104
I2 0.00138 -0.00159 0.00136
I3 0.00065 0.00038 -0.00207
I4 -0.00023 -0.00034 -0.00109
I5 0.00052 -0.00051 -0.00449
I6 -0.00063 -0.00035 -0.00076
I7 0.04384 -0.02495 0.05630
I8 -0.00037 0.00002 0.00064
I9 -0.00143 0.00335 -0.00001
I10 -0.00280 0.00098 -0.00225
I11 0.00193 0.00020 0.00273
I12 0.00034 -0.00027 0.00074
Au1 -0.00050 0.00061 0.00010
Au2 0.00011 0.00081 0.00134
Hg1 -0.07808 0.04540 -0.11589
Hg2 -0.00096 0.00270 0.00239
Hg3 0.00340 0.00708 0.00442

Hg1 moved by 0.00107 0.00271 -0.01471; energy -168298.814169
Cu1 -0.00008 -0.00095 -0.00206
Sr1 -0.00014 -0.00059 -0.00400
I1 -0.03642 0.02900 -0.05577
I2 0.00182 -0.00075 0.00229
I3 0.00018 0.00056 0.00173
I4 -0.00108 0.00070 0.00136
I5 0.00006 -0.00121 0.00052
I6 -0.00044 0.00013 0.00268
I7 -0.04036 0.02388 -0.05604
I8 0.00079 -0.00023 0.00067
I9 -0.00228 0.00122 -0.00277
I10 -0.00242 0.00374 -0.00045
I11 0.00225 0.00097 0.00270
I12 0.00028 -0.00049 0.00161
Au1 -0.00105 -0.00028 -0.00248
Au2 -0.00027 0.00069 -0.00027
Hg1 0.07820 -0.04865 0.11612
Hg2 -0.00093 -0.00091 -0.00273
Hg3 0.00189 -0.00683 -0.00310

Hg2 moved by 0.01500 0.00002 0.00004; energy -168298.814544
Cu1 -0.00006 -0.00104 -0.00142
Sr1 -0.00007 -0.00075 0.00124
I1 -0.00057 -0.00253 -0.00116
I2 0.00163 -0.00113 0.00193
I3 0.00029 0.00020 0.00012
I4 0.02847 0.02086 -0.03860
I5 -0.00004 0.00138 -0.00011
I6 -0.00050 0.00008 0.00098
I7 0.00054 -0.00007 -0.00066
I8 0.00028 -0.00012 0.00061
I9 -0.00233 0.00223 -0.00136
I10 -0.00256 0.00241 -0.00112
I11 0.03883 0.00775 -0.03512
I12 0.00028 -0.00043 0.00128
Au1 -0.00079 0.00010 -0.00137
Au2 -0.00011 0.00072 0.00044
Hg1 -0.00007 -0.00201 -0.00054
Hg2 -0.06589 -0.02783 0.07473
Hg3 0.00265 0.00017 0.00012

Hg2 moved by -0.01500 -0.00002 -0.00004; energy -168298.814574
Cu1 0.00003 -0.00117 -0.00103
Sr1 -0.00034 0.00064 0.00060
I1 -0.00069 -0.00262 -0.00133
I2 0.00159 -0.00120 0.00171
I3 0.00054 0.00073 -0.00042
I4 -0.03044 -0.02134 0.04058
I5 0.00058 -0.00325 -0.00387
I6 -0.00057 -0.00030 0.00095
I7 0.00109 -0.00023 -0.00029
I8 0.00014 -0.00010 0.00071
I9 -0.00138 0.00235 -0.00149
I10 -0.00265 0.00231 -0.00157
I11 -0.03320 -0.00603 0.03813
I12 0.00034 -0.00033 0.00108
Au1 -0.00075 0.00023 -0.00102
Au2 -0.00006 0.00078 0.00062
Hg1 -0.00011 -0.00063 -0.00027
Hg2 0.06324 0.03006 -0.07431
Hg3 0.00264 0.00010 0.00124

Hg2 moved by -0.00208 0.01486 -0.00001; energy -168298.814895
Cu1 -0.00007 -0.00187 -0.00109
Sr1 -0.00029 -0.00612 0.00827
I1 -0.00038 -0.00222 -0.00100
I2 0.00154 -0.00122 0.00164
I3 0.00078 0.00012 -0.00278
I4 0.00819 0.01207 -0.01372
I5 0.00105 0.01394 -0.00141
I6 -0.00073 0.00178 0.00074
I7 0.00021 0.00110 -0.00251
I8 0.00008 -0.00014 0.00052
I9 -0.00168 0.00239 -0.00204
I10 -0.00263 0.00237 -0.00161
I11 0.01260 0.00360 -0.00860
I12 0.00029 -0.00009 0.00106
Au1 -0.00084 0.00031 -0.00085
Au2 -0.00003 0.00046 0.00118
Hg1 -0.00014 -0.00269 0.00113
Hg2 -0.02068 -0.02358 0.01972
Hg3 0.00273 -0.00020 0.00136

Hg2 moved by 0.00208 -0.01486 0.00001; energy -168298.814870
Cu1 0.00004 -0.00034 -0.00135
Sr1 -0.00010 0.00594 -0.00637
I1 -0.00088 -0.00293 -0.00148
I2 0.00169 -0.00111 0.00200
I3 0.00005 0.00081 0.00243
I4 -0.00970 -0.01164 0.01422
I5 -0.00039 -0.01476 -0.00216
I6 -0.00034 -0.00199 0.00117
I7 0.00145 -0.00144 0.00163
I8 0.00034 -0.00008 0.00080
I9 -0.00204 0.00219 -0.00079
I10 -0.00259 0.00235 -0.00109
I11 -0.00849 -0.00274 0.01433
I12 0.00032 -0.00067 0.00129
Au1 -0.00070 0.00003 -0.00153
Au2 -0.00014 0.00105 -0.00011
Hg1 -0.00005 0.00012 -0.00199
Hg2 0.01894 0.02476 -0.02100
Hg3 0.00258 0.00046 0.00000

Hg2 moved by -0.00107 -0.00271 0.01471; energy -168298.814013
Cu1 0.00015 -0.00103 -0.00014
Sr1 -0.00050 0.00415 0.00530
I1 -0.00113 -0.00338 -0.00285
I2 0.00140 -0.00151 0.00093
I3 0.00054 0.00071 -0.00135
I4 -0.04281 -0.03304 0.05974
I5 0.00226 0.00223 0.00053
I6 -0.00063 -0.00124 -0.00095
I7 0.00136 -0.00121 -0.00104
I8 -0.00031 -0.00005 0.00092
I9 -0.00216 0.00206 -0.00200
I10 -0.00290 0.00197 -0.00325
I11 -0.04074 -0.01372 0.06121
I12 0.00025 -0.00024 0.00059
Au1 -0.00056 0.00072 0.00015
Au2 0.00010 0.00092 0.00121
Hg1 -0.00031 0.00302 0.00261
Hg2 0.08229 0.03903 -0.12552
Hg3 0.00372 0.00064 0.00392

Hg2 moved by 0.00107 0.00271 -0.01471; energy -168298.814037
Cu1 -0.00018 -0.00118 -0.00231
Sr1 0.00009 -0.00425 -0.00344
I1 -0.00013 -0.00176 0.00035
I2 0.00183 -0.00082 0.00272
I3 0.00030 0.00023 0.00102
I4 0.03900 0.03181 -0.05692
I5 -0.00167 -0.00403 -0.00460
I6 -0.00044 0.00101 0.00286
I7 0.00028 0.00090 0.00012
I8 0.00074 -0.00016 0.00041
I9 -0.00156 0.00251 -0.00082
I10 -0.00232 0.00275 0.00055
I11 0.04743 0.01539 -0.05789
I12 0.00037 -0.00051 0.00176
Au1 -0.00099 -0.00038 -0.00253
Au2 -0.00026 0.00059 -0.00015
Hg1 0.00013 -0.00564 -0.00341
Hg2 -0.08419 -0.03608 0.12485
Hg3 0.00158 -0.00038 -0.00256

Hg3 moved by 0.01500 0.00002 0.00004; energy -168298.814535
Cu1 0.00016 -0.00107 -0.00077
Sr1 -0.00021 0.00009 0.00190
I1 -0.00084 -0.00052 -0.00133
I2 0.00135 -0.00093 0.00175
I3 0.00039 0.00050 -0.00063
I4 -0.00060 0.00017 -0.00038
I5 0.00025 -0.00101 -0.00250
I6 -0.00053 -0.00018 0.00064
I7 0.00077 -0.00025 -0.00040
I8 0.00006 -0.00010 0.00102
I9 0.03349 -0.02754 0.04269
I10 0.03521 -0.01310 0.04096
I11 0.00146 0.00104 0.00147
I12 -0.00030 -0.00007 0.00059
Au1 -0.00019 0.00135 -0.00093
Au2 -0.00008 0.00057 0.00063
Hg1 0.00064 -0.00029 0.00064
Hg2 -0.00094 0.00097 0.00093
Hg3 -0.07008 0.04038 -0.08628

Hg3 moved by -0.01500 -0.00002 -0.00004; energy -168298.814451
Cu1 -0.00018 -0.00114 -0.00167
Sr1 -0.00019 -0.00021 -0.00008
I1 -0.00046 -0.00471 -0.00121
I2 0.00189 -0.00138 0.00190
I3 0.00044 0.00044 0.00031
I4 -0.00071 0.00019 0.00066
I5 0.00032 -0.00072 -0.00144
I6 -0.00053 -0.00004 0.00129
I7 0.00086 -0.00006 -0.00055
I8 0.00035 -0.00011 0.00030
I9 -0.03641 0.03098 -0.04376
I10 -0.04168 0.01863 -0.04596
I11 0.00272 0.00014 0.00403
I12 0.00090 -0.00068 0.00175
Au1 -0.00137 -0.00104 -0.00147
Au2 -0.00008 0.00093 0.00043
Hg1 -0.00082 -0.00231 -0.00141
Hg2 -0.00094 0.00082 -0.00129
Hg3 0.07588 -0.03972 0.08816

Hg3 moved by -0.00208 0.01486 -0.00001; energy -168298.814686
Cu1 0.00004 -0.00115 -0.00117
Sr1 -0.00020 -0.00009 0.00161
I1 -0.00143 0.00721 -0.00228
I2 0.00224 0.00229 0.00110
I3 0.00043 0.00047 -0.00032
I4 -0.00066 0.00021 0.00012
I5 0.00027 -0.00081 -0.00255
I6 -0.00058 -0.00013 0.00067
I7 0.00203 0.00107 -0.00084
I8 0.00020 0.00044 0.00082
I9 -0.02855 0.02904 -0.03645
I10 -0.02704 0.01307 -0.03087
I11 0.00195 0.00009 0.00192
I12 0.00005 -0.00033 0.00062
Au1 -0.00065 -0.00208 0.00028
Au2 0.00005 0.00085 0.00134
Hg1 0.00075 -0.00867 0.00527
Hg2 -0.00090 0.00055 0.00011
Hg3 0.05203 -0.04204 0.06065

Hg3 moved by 0.00208 -0.01486 0.00001; energy -168298.814664
Cu1 -0.00007 -0.00106 -0.00126
Sr1 -0.00020 -0.00003 0.00022
I1 0.00023 -0.01185 -0.00004
I2 0.00095 -0.00472 0.00255
I3 0.00040 0.00047 0.00000
I4 -0.00065 0.00016 0.00016
I5 0.00030 -0.00091 -0.00140
I6 -0.00049 -0.00009 0.00126
I7 -0.00037 -0.00137 -0.00012
I8 0.00024 -0.00067 0.00051
I9 0.02586 -0.02467 0.03490
I10 0.02145 -0.00880 0.02775
I11 0.00224 0.00109 0.00358
I12 0.00056 -0.00042 0.00173
Au1 -0.00088 0.00250 -0.00272
Au2 -0.00022 0.00064 -0.00029
Hg1 -0.00091 0.00592 -0.00598
Hg2 -0.00098 0.00122 -0.00049
Hg3 -0.04747 0.04261 -0.06037

Hg3 moved by -0.00107 -0.00271 0.01471; energy -168298.814105
Cu1 -0.00003 -0.00111 -0.00020
Sr1 -0.00025 0.00045 0.00451
I1 -0.00071 -0.00094 0.00074
I2 0.00189 -0.00146 0.00180
I3 0.00056 0.00052 -0.00178
I4 -0.00037 -0.00002 -0.00143
I5 0.00014 -0.00127 -0.00396
I6 -0.00051 -0.00028 -0.00022
I7 0.00059 -0.00138 -0.00114
I8 0.00019 -0.00092 0.00150
I9 0.04158 -0.03678 0.05766
I10 0.03910 -0.02075 0.05944
I11 0.00284 -0.00016 0.00158
I12 0.00067 -0.00019 0.00120
Au1 0.00031 0.00561 -0.00056
Au2 -0.00041 0.00045 0.00082
Hg1 0.00055 0.00444 0.00315
Hg2 -0.00151 0.00154 0.00297
Hg3 -0.08463 0.05226 -0.12606

Hg3 moved by 0.00107 0.00271 -0.01471; energy -168298.814065
Cu1 0.00001 -0.00111 -0.00224
Sr1 -0.00015 -0.00056 -0.00265
I1 -0.00058 -0.00423 -0.00333
I2 0.00132 -0.00087 0.00191
I3 0.00027 0.00042 0.00145
I4 -0.00094 0.00038 0.00171
I5 0.00043 -0.00046 0.00001
I6 -0.00056 0.00005 0.00214
I7 0.00106 0.00106 0.00019
I8 0.00023 0.00071 -0.00018
I9 -0.04305 0.03975 -0.05866
I10 -0.04667 0.02633 -0.06421
I11 0.00136 0.00135 0.00390
I12 -0.00006 -0.00056 0.00115
Au1 -0.00186 -0.00526 -0.00184
Au2 0.00025 0.00104 0.00025
Hg1 -0.00072 -0.00705 -0.00391
Hg2 -0.00038 0.00024 -0.00332
Hg3 0.09004 -0.05124 0.12764
```

The force constants are Φ(iα, jβ) = −ΔF(jβ)/Δu(iα), with the forces at rest taken off. In the first cell the force on Cu1 changes by -0.02372 eV/Å along its shift, so its spring that way is 0.02372/0.015 = 1.581 eV/Å² from this one sense. The two senses are averaged, and symmetry supplies the other atoms.

An exact Φ is symmetric, and each row sums to zero over the atoms, since moving the whole crystal costs nothing. The raw one is asymmetric by 0.00018 eV/Å² in root mean square and 0.002 at most, and its sums miss zero by up to 0.00037. Both faults were taken out. That repair, weighted by the masses and applied to a mode's eigenvector, measures the mode's noise, which is taken as no less than the root-mean-square asymmetry divided by the mode's mean mass, weighted by the squared displacements. For the lowest mode its size is 1.75e-06 eV/Å²/amu, which is worth 521.47 × √1.75e-06 = 0.7 cm⁻¹. A mode whose frequency is under its own noise can't be told from zero.

Each site's own block of Φ gives the springs that hold it when all other atoms stand still, and the frequencies at which it would rattle alone:

| Site | Atoms | Principal springs (eV/Å²) | Lone frequencies (cm⁻¹) |
| --- | --- | --- | --- |
| Cu1 | 1 | 1.36 4.50 6.03 | 76 139 161 |
| Sr1 | 1 | 2.42 3.31 4.79 | 87 101 122 |
| I1 | 1 | 0.63 2.23 7.17 | 37 69 124 |
| I2 | 1 | 1.36 2.62 6.97 | 54 75 122 |
| I3 | 1 | 0.86 2.72 5.62 | 43 76 110 |
| I4 | 1 | 0.69 1.40 6.80 | 39 55 121 |
| I5 | 1 | 1.81 2.60 3.65 | 62 75 88 |
| I6 | 1 | 1.79 2.84 5.41 | 62 78 108 |
| I7 | 1 | 1.09 1.65 7.09 | 48 59 123 |
| I8 | 1 | 1.19 6.04 7.70 | 51 114 128 |
| I9 | 1 | 0.51 1.71 8.15 | 33 61 132 |
| I10 | 1 | 0.98 1.42 7.61 | 46 55 128 |
| I11 | 1 | 1.32 1.64 6.26 | 53 59 116 |
| I12 | 1 | 1.81 3.29 8.05 | 62 84 131 |
| Au1 | 1 | 0.95 4.54 10.00 | 36 79 118 |
| Au2 | 1 | 1.18 6.30 12.86 | 40 93 133 |
| Hg1 | 1 | 0.65 0.88 13.00 | 30 34 133 |
| Hg2 | 1 | 0.54 1.35 12.09 | 27 43 128 |
| Hg3 | 1 | 0.49 1.06 14.22 | 26 38 139 |

### The modes

Dividing Φ by the square roots of the two masses gives the dynamical matrix, whose eigenvalues are the squared frequencies. Three are the crystal's rigid translations, which leaves 54 optical modes. The matrix was first split by the point group's representations, so that each mode has a label however close two frequencies lie. By symmetry the optical modes are 54A, allowed in both Raman and infrared spectra.

For the highest mode the eigenvalue is 0.1310 eV/Å²/amu, and 521.47 × √0.1310 = 188.8 cm⁻¹. The number of atoms that take part is the inverse of the sum of the squares of their shares of the kinetic energy.

| Mode | cm⁻¹ | THz | Symmetry | Allowed in | Atoms taking part | Kinetic energy and motion |
| --- | --- | --- | --- | --- | --- | --- |
| 1 | 12.2 | 0.37 | A | Raman and infrared | 3.6 | Hg 65%, I 31% |
| 2 | 13.9 | 0.42 | A | Raman and infrared | 11.6 | I 47%, Hg 26%, Au 23% |
| 3 | 16.1 | 0.48 | A | Raman and infrared | 5.2 | Hg 51%, I 37% |
| 4 | 17.3 | 0.52 | A | Raman and infrared | 4.0 | Hg 65%, I 31% |
| 5 | 17.5 | 0.52 | A | Raman and infrared | 11.2 | I 39%, Hg 35%, Au 23% |
| 6 | 20.9 | 0.63 | A | Raman and infrared | 6.2 | Hg 53%, I 46% |
| 7 | 24.7 | 0.74 | A | Raman and infrared | 13.4 | I 55%, Au 20%, Hg 20% |
| 8 | 25.3 | 0.76 | A | Raman and infrared | 6.4 | Au 44%, I 39% |
| 9 | 26.3 | 0.79 | A | Raman and infrared | 9.6 | I 47%, Au 28% |
| 10 | 28.0 | 0.84 | A | Raman and infrared | 7.8 | I 49%, Hg 44% |
| 11 | 29.7 | 0.89 | A | Raman and infrared | 8.8 | I 60%, Hg 34% |
| 12 | 30.7 | 0.92 | A | Raman and infrared | 12.8 | I 57%, Au 21%, Hg 19% |
| 13 | 34.0 | 1.02 | A | Raman and infrared | 10.6 | I 65%, Au 16% |
| 14 | 35.7 | 1.07 | A | Raman and infrared | 7.3 | I 70%, Hg 23% |
| 15 | 38.2 | 1.14 | A | Raman and infrared | 9.0 | I 66%, Hg 30% |
| 16 | 39.5 | 1.18 | A | Raman and infrared | 11.1 | I 68%, Hg 18% |
| 17 | 40.9 | 1.23 | A | Raman and infrared | 9.5 | I 56%, Au 22% |
| 18 | 41.6 | 1.25 | A | Raman and infrared | 10.4 | I 57%, Hg 28% |
| 19 | 45.1 | 1.35 | A | Raman and infrared | 7.7 | I 77% |
| 20 | 46.1 | 1.38 | A | Raman and infrared | 10.1 | I 80% |
| 21 | 47.9 | 1.43 | A | Raman and infrared | 8.0 | I 83% |
| 22 | 50.5 | 1.52 | A | Raman and infrared | 8.3 | I 82% |
| 23 | 52.3 | 1.57 | A | Raman and infrared | 8.8 | I 75% |
| 24 | 54.6 | 1.64 | A | Raman and infrared | 7.1 | I 87% |
| 25 | 55.5 | 1.66 | A | Raman and infrared | 5.6 | I 86% |
| 26 | 57.2 | 1.71 | A | Raman and infrared | 9.6 | I 70% |
| 27 | 57.8 | 1.73 | A | Raman and infrared | 5.6 | I 82% |
| 28 | 59.4 | 1.78 | A | Raman and infrared | 10.4 | I 67%, Cu 19% |
| 29 | 60.7 | 1.82 | A | Raman and infrared | 11.6 | I 82% |
| 30 | 64.6 | 1.94 | A | Raman and infrared | 4.4 | I 84% |
| 31 | 66.3 | 1.99 | A | Raman and infrared | 8.3 | I 92% |
| 32 | 67.9 | 2.03 | A | Raman and infrared | 6.5 | I 92% |
| 33 | 77.4 | 2.32 | A | Raman and infrared | 3.4 | I 71%, Au 24%; stretches Au–I |
| 34 | 80.6 | 2.42 | A | Raman and infrared | 4.8 | I 89% |
| 35 | 81.9 | 2.45 | A | Raman and infrared | 6.3 | I 95% |
| 36 | 88.7 | 2.66 | A | Raman and infrared | 6.5 | I 66%, Cu 16%, Au 16% |
| 37 | 95.7 | 2.87 | A | Raman and infrared | 5.5 | I 82% |
| 38 | 100.0 | 3.00 | A | Raman and infrared | 3.1 | Sr 54%, I 34% |
| 39 | 106.5 | 3.19 | A | Raman and infrared | 4.9 | I 55%, Cu 22%, Au 17%; stretches Cu–I |
| 40 | 112.5 | 3.37 | A | Raman and infrared | 6.3 | I 55%, Au 39% |
| 41 | 113.8 | 3.41 | A | Raman and infrared | 1.8 | Sr 74%, I 25% |
| 42 | 119.9 | 3.60 | A | Raman and infrared | 2.6 | I 98% |
| 43 | 123.9 | 3.71 | A | Raman and infrared | 5.2 | I 91% |
| 44 | 125.7 | 3.77 | A | Raman and infrared | 4.5 | I 96% |
| 45 | 130.3 | 3.91 | A | Raman and infrared | 2.2 | I 99% |
| 46 | 137.8 | 4.13 | A | Raman and infrared | 3.1 | I 87%; stretches Au–I |
| 47 | 141.4 | 4.24 | A | Raman and infrared | 2.6 | Sr 59%, I 37% |
| 48 | 162.0 | 4.86 | A | Raman and infrared | 2.6 | Au 49%, I 49%; stretches Au–I |
| 49 | 164.4 | 4.93 | A | Raman and infrared | 2.2 | Cu 62%, I 35%; stretches Cu–I |
| 50 | 171.5 | 5.14 | A | Raman and infrared | 5.1 | I 38%, Cu 30%, Au 26%; stretches Au–I and Cu–I |
| 51 | 173.6 | 5.20 | A | Raman and infrared | 3.1 | Hg 48%, I 46% |
| 52 | 179.9 | 5.39 | A | Raman and infrared | 2.6 | Hg 53%, I 47% |
| 53 | 186.8 | 5.60 | A | Raman and infrared | 3.3 | Cu 44%, Au 28%, I 27%; stretches Cu–I and Au–I |
| 54 | 188.8 | 5.66 | A | Raman and infrared | 2.6 | Hg 52%, I 47% |

The eigenvectors of the lowest and highest modes follow, weighted by mass and of unit length, with one partner of any degenerate set:

| Atom | 12 cm⁻¹ (A) | 14 cm⁻¹ (A) | 16 cm⁻¹ (A) | 187 cm⁻¹ (A) | 189 cm⁻¹ (A) |
| --- | --- | --- | --- | --- | --- |
| Cu1 | 0.026 0.041 -0.022 | -0.006 -0.150 0.003 | 0.103 -0.005 0.007 | 0.119 -0.547 -0.363 | -0.005 0.035 0.048 |
| Sr1 | 0.061 0.059 -0.029 | 0.015 -0.093 -0.020 | 0.010 0.032 0.035 | -0.013 -0.058 0.046 | -0.001 0.001 0.021 |
| I1 | -0.038 -0.083 -0.062 | 0.018 0.136 -0.012 | 0.057 -0.141 -0.077 | 0.000 0.001 0.001 | -0.015 0.031 -0.012 |
| I2 | -0.014 -0.084 -0.105 | -0.026 -0.047 0.115 | 0.178 -0.128 -0.092 | -0.011 0.000 -0.007 | -0.004 0.004 -0.003 |
| I3 | 0.078 0.056 -0.039 | 0.032 -0.165 0.050 | 0.044 0.033 0.046 | 0.013 0.034 -0.054 | -0.001 0.003 -0.008 |
| I4 | 0.155 0.017 -0.053 | -0.010 0.100 -0.147 | -0.223 0.202 0.055 | 0.011 0.011 -0.028 | 0.015 0.010 -0.023 |
| I5 | 0.078 0.025 -0.048 | 0.014 0.130 0.005 | -0.021 0.173 0.045 | 0.002 0.010 -0.012 | -0.001 -0.001 -0.010 |
| I6 | 0.058 0.064 -0.051 | 0.014 -0.174 -0.055 | 0.041 0.015 0.008 | 0.015 0.270 0.120 | 0.000 -0.019 -0.015 |
| I7 | -0.004 0.036 -0.038 | 0.050 0.260 0.015 | -0.037 0.042 0.025 | -0.001 0.000 -0.001 | -0.016 -0.002 -0.015 |
| I8 | -0.027 0.075 -0.042 | -0.022 -0.254 0.040 | 0.158 0.020 -0.030 | -0.128 -0.188 0.002 | 0.001 -0.002 0.000 |
| I9 | -0.228 -0.132 0.158 | -0.083 0.147 0.084 | -0.041 -0.156 0.067 | 0.019 -0.017 0.024 | 0.271 -0.252 0.353 |
| I10 | -0.203 -0.140 0.129 | -0.045 -0.030 0.005 | 0.028 -0.159 0.017 | 0.021 -0.006 0.022 | 0.265 -0.126 0.343 |
| I11 | 0.181 0.033 -0.040 | 0.062 0.271 -0.068 | -0.220 0.012 0.027 | 0.010 0.004 -0.015 | 0.008 0.010 -0.036 |
| I12 | 0.033 0.034 -0.020 | -0.002 -0.264 -0.002 | 0.120 0.024 0.026 | -0.184 -0.293 0.051 | 0.004 0.027 -0.016 |
| Au1 | 0.026 0.152 -0.068 | -0.059 -0.327 0.058 | 0.249 0.041 -0.057 | 0.012 0.005 -0.031 | 0.003 0.014 0.002 |
| Au2 | 0.016 0.051 -0.030 | -0.009 -0.330 0.091 | 0.191 0.020 -0.057 | 0.161 0.481 0.132 | -0.007 -0.031 -0.011 |
| Hg1 | 0.046 0.204 -0.018 | 0.141 0.340 -0.035 | -0.045 -0.145 -0.029 | 0.001 0.001 0.001 | 0.019 0.010 0.025 |
| Hg2 | 0.327 -0.022 0.014 | -0.018 0.313 -0.139 | -0.480 0.407 -0.025 | -0.018 -0.015 0.027 | -0.022 -0.009 0.038 |
| Hg3 | -0.522 -0.368 0.300 | -0.064 0.056 0.016 | -0.044 -0.291 0.046 | -0.027 0.017 -0.035 | -0.409 0.247 -0.540 |

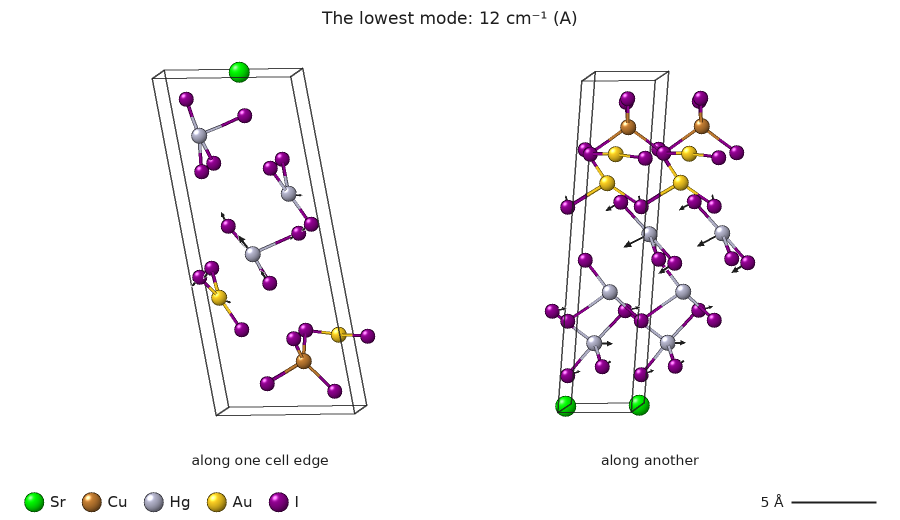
The lowest mode of polymorph S455 of SrCuHg3Au2I12, at 12 cm⁻¹ (A). Its kinetic energy and motion: Hg 65%, I 31%. The arrows give the atoms' displacements, much enlarged and seen along two edges of the cell. Those under 15% of the largest are left out.

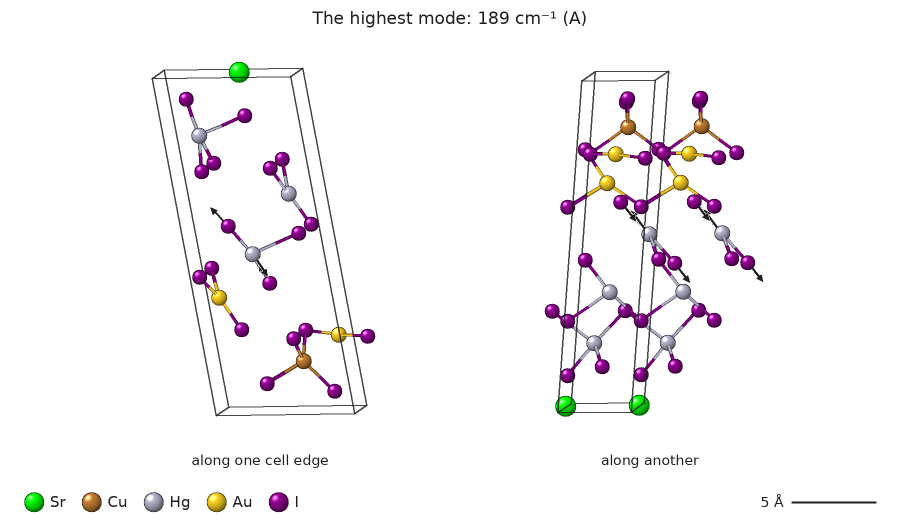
The highest mode of polymorph S455 of SrCuHg3Au2I12, at 189 cm⁻¹ (A). Its kinetic energy and motion: Hg 52%, I 47%. The arrows give the atoms' displacements, much enlarged and seen along two edges of the cell. Those under 15% of the largest are left out.

### Convergence and error bars

To test the settings, a mode was frozen in, by 0.03 Å for the atom that moves most, in both senses. The table has its normal coordinate Q in Å √amu, and the returned forces projected on it, in eV/(Å √amu). The frequency is 521.47 times the root of (F₋ − F₊)/2Q.

| Mode | k-mesh | Cutoff (eV) | Q | F₊ | F₋ | cm⁻¹ |
| --- | --- | --- | --- | --- | --- | --- |
| 12 cm⁻¹ (A) | 8×5×2 | 500 | 0.60237 | -0.000428 | 0.000232 | 12.21 |
| 12 cm⁻¹ (A) | 12×7×3 | 500 | 0.60237 | -0.000439 | 0.000226 | 12.25 |
| 12 cm⁻¹ (A) | 8×5×2 | 650 | 0.60237 | -0.000426 | 0.000236 | 12.22 |
| 189 cm⁻¹ (A) | 8×5×2 | 500 | 0.58939 | -0.077334 | 0.078238 | 189.44 |
| 189 cm⁻¹ (A) | 12×7×3 | 500 | 0.58939 | -0.077350 | 0.078229 | 189.45 |
| 189 cm⁻¹ (A) | 8×5×2 | 650 | 0.58939 | -0.077314 | 0.078211 | 189.41 |

So the mode at 12 cm⁻¹ (A) moves by 0.04 for the finer mesh, 0.01 for the higher cutoff, 0.02 for freezing the mode in place of single atoms and 0.02 for the noise in the force constants, which add in quadrature to ±0.1 cm⁻¹.

So the mode at 189 cm⁻¹ (A) moves by 0.00 for the finer mesh, 0.03 for the higher cutoff, 0.67 for freezing the mode in place of single atoms and 0.01 for the noise in the force constants, which add in quadrature to ±0.7 cm⁻¹.

The error bars are numerical, and rounded up. They leave out the functional's own error, which is usually the larger, and all effects of temperature.

### Against the learned potential

The search for structures calculated the same modes in its learned interatomic potential, which is neither PET-MAD nor PET-OMat, and returned the frequencies in the last column.

| Place | DFT (cm⁻¹) | Potential (cm⁻¹) |
| --- | --- | --- |
| 1 | 12 | 12 |
| 2 | 14 | 14 |
| 3 | 16 | 15 |
| 4 | 17 | 17 |
| 5 | 17 | 18 |
| 6 | 21 | 19 |
| 7 | 25 | 22 |
| 8 | 25 | 26 |
| 9 | 26 | 26 |
| 10 | 28 | 28 |
| 11 | 30 | 30 |
| 12 | 31 | 31 |
| 13 | 34 | 34 |
| 14 | 36 | 36 |
| 15 | 38 | 37 |
| 16 | 40 | 39 |
| 17 | 41 | 41 |
| 18 | 42 | 42 |
| 19 | 45 | 44 |
| 20 | 46 | 46 |
| 21 | 48 | 47 |
| 22 | 51 | 50 |
| 23 | 52 | 51 |
| 24 | 55 | 52 |
| 25 | 56 | 54 |
| 26 | 57 | 54 |
| 27 | 58 | 57 |
| 28 | 59 | 58 |
| 29 | 61 | 60 |
| 30 | 65 | 61 |
| 31 | 66 | 65 |
| 32 | 68 | 68 |
| 33 | 77 | 77 |
| 34 | 81 | 81 |
| 35 | 82 | 83 |
| 36 | 89 | 91 |
| 37 | 96 | 94 |
| 38 | 100 | 102 |
| 39 | 106 | 110 |
| 40 | 113 | 116 |
| 41 | 114 | 118 |
| 42 | 120 | 126 |
| 43 | 124 | 129 |
| 44 | 126 | 136 |
| 45 | 130 | 139 |
| 46 | 138 | 141 |
| 47 | 141 | 146 |
| 48 | 162 | 152 |
| 49 | 164 | 166 |
| 50 | 172 | 173 |
| 51 | 174 | 184 |
| 52 | 180 | 187 |
| 53 | 187 | 197 |
| 54 | 189 | 205 |

Paired in order of frequency, the learned potential's 54 optical modes differ from DFT's by 4 cm⁻¹ in root mean square, and by 16 at most. Above 100 cm⁻¹ the potential is 3.8% higher at the median. Its lowest is 12 cm⁻¹ and its highest 205. Each method is on its own relaxed cell.

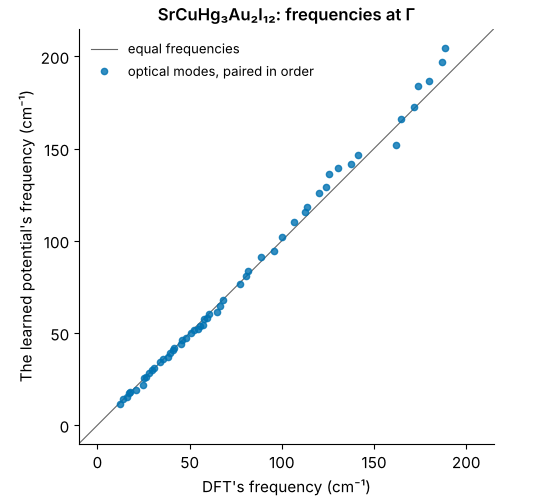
The optical frequencies at Γ of polymorph S455 of SrCuHg3Au2I12, in the learned potential against DFT, paired in order of frequency and not by symmetry. An imaginary frequency is drawn as negative.


```
Our DFT code, r²SCAN+rVV10, a relaxation of the cell and the atoms: 19 atoms (P1 at rest), 8×5×2 k-points, 500 eV, 29.5 min on 16 CPU threads (Intel(R) Xeon(R) Processor @ 2.30GHz)
Our DFT code, r²SCAN+rVV10, the forces and stress at rest: 19 atoms (P1 at rest), 8×5×2 k-points, 500 eV, 135 s on 16 CPU threads (Intel(R) Xeon(R) Processor)
Our DFT code, r²SCAN+rVV10, the forces of a displaced cell: 19 atoms (P1 at rest), 8×5×2 k-points, 500 eV, 156 s (median of 83 runs) on 16 CPU threads (Intel(R) Xeon(R) Processor @ 2.30GHz)
Our DFT code, r²SCAN+rVV10, the forces of a displaced cell: 19 atoms (P1 at rest), 8×5×2 k-points, 500 eV, 5.3 min (median of 4 runs) on 16 CPU threads (Intel(R) Xeon(R) Processor @ 2.50GHz)
Our DFT code, r²SCAN+rVV10, the forces of a displaced cell: 19 atoms (P1 at rest), 8×5×2 k-points, 500 eV, 156 s (median of 27 runs) on 16 CPU threads (Intel(R) Xeon(R) Processor)
Our DFT code, r²SCAN+rVV10, the forces of a frozen mode: 19 atoms (P1 at rest), 8×5×2 k-points, 500 eV, 159 s (median of 4 runs) on 16 CPU threads (Intel(R) Xeon(R) Processor @ 2.30GHz)
Our DFT code, r²SCAN+rVV10, the forces of a frozen mode: 19 atoms (P1 at rest), 12×7×3 k-points, 500 eV, 6.3 min (median of 4 runs) on 16 CPU threads (Intel(R) Xeon(R) Processor)
Our DFT code, r²SCAN+rVV10, the forces of a frozen mode: 19 atoms (P1 at rest), 8×5×2 k-points, 650 eV, 4.5 min (median of 4 runs) on 16 CPU threads (Intel(R) Xeon(R) Processor @ 2.30GHz)
```

### Limits

Only Γ was calculated, so these modes say nothing of distortions that enlarge the cell. They are harmonic, at 0 K.

## Powder patterns and thermal motion of polymorph S455

DFT here is VASP in r²SCAN+rVV10.

The phonons here are calculated in the learned interatomic potential that was used for the structure search.

A powder pattern is how a laboratory would recognise the phase. The lines' places follow from the cell by Bragg's law, λ = 2d sin θ, and their strengths from the structure factor F = Σ f·exp(−2π² g·U·g)·exp(2πi g·r), summed over the atoms. Here g is the reciprocal vector of length 1/d, r an atom's place, U its tensor of mean square displacements, and f its scattering strength. For X-rays f starts at the atomic number and falls with sin θ/λ, and for neutrons it's a fixed length, which doesn't grow with the atomic number. Both come from standard tables for neutral, natural atoms. The wavelength is set to λ = 1.5406 Å (copper Kα₁) throughout.

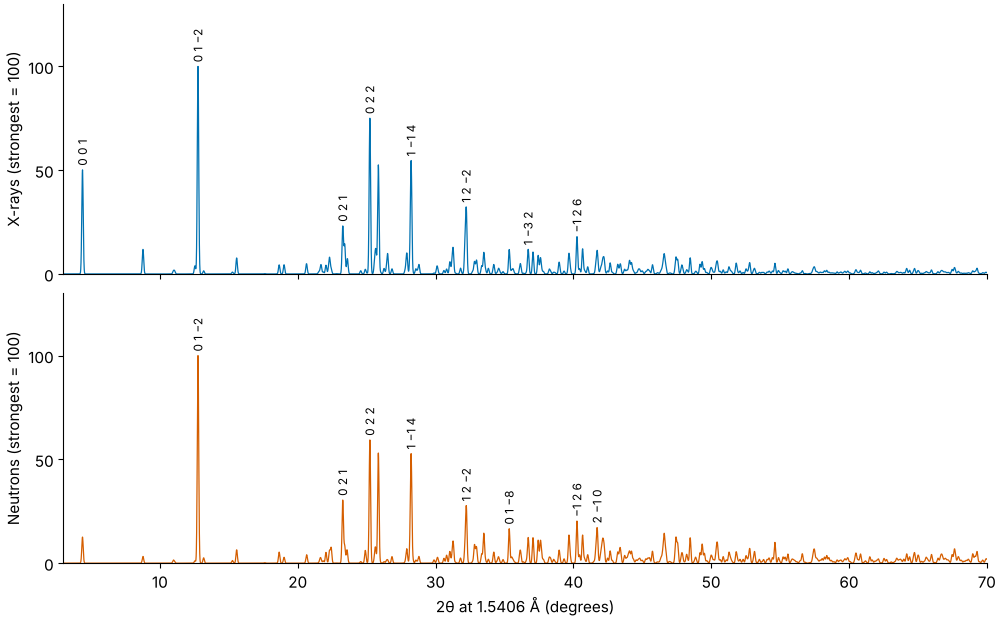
The calculated powder pattern of S455, for X-rays (top) and neutrons (bottom). Lines are given a full width of 0.12°, and some strong peaks are labelled, in the conventional cell of S455, by the reflection that adds the most at their top.

### Polymorph S455

DFT's static cell, in P1, has a = 4.365, b = 8.269 and c = 20.537 Å, with α = 99.7°, β = 94.2° and γ = 98.0°. No thermal expansion could be calculated for it, so that cell is used, and a warm sample's lines would shift.

#### Thermal motion

An atom of mass m has U = Σ E·e·e*/(m·ω²), averaged over the mesh's wave vectors and summed over the branches, where E is a mode's energy with its zero-point part and e the atom's part of its eigenvector. These come from the learned potential's harmonic phonons, on a mesh of 20×10×4. A finite mesh misses a little of the longest waves' motion. At 300 K the distinct sites have the following, in Å², with B = 8π²U for the mean.

| Element and Wyckoff letter | x | y | z | Least U | Middle | Greatest | Mean U | B |
| --- | --- | --- | --- | --- | --- | --- | --- | --- |
| Cu a | 0.6231 | 0.6663 | 0.1481 | 0.0253 | 0.0369 | 0.0460 | 0.0360 | 2.85 |
| Sr a | 0.0201 | 0.5397 | 0.9917 | 0.0189 | 0.0285 | 0.0401 | 0.0292 | 2.30 |
| I a | 0.1975 | 0.8622 | 0.5427 | 0.0258 | 0.0356 | 0.0420 | 0.0344 | 2.72 |
| I a | 0.7681 | 0.0412 | 0.4051 | 0.0213 | 0.0336 | 0.0450 | 0.0333 | 2.63 |
| I a | 0.6157 | 0.8479 | 0.0582 | 0.0261 | 0.0327 | 0.0418 | 0.0335 | 2.65 |
| I a | 0.9401 | 0.1128 | 0.9126 | 0.0308 | 0.0327 | 0.0473 | 0.0369 | 2.92 |
| I a | 0.4781 | 0.5621 | 0.8748 | 0.0250 | 0.0295 | 0.0458 | 0.0334 | 2.64 |
| I a | 0.5144 | 0.3642 | 0.0813 | 0.0247 | 0.0260 | 0.0271 | 0.0259 | 2.05 |
| I a | 0.9867 | 0.7258 | 0.7299 | 0.0244 | 0.0286 | 0.0489 | 0.0340 | 2.68 |
| I a | 0.9748 | 0.1925 | 0.2291 | 0.0210 | 0.0256 | 0.0384 | 0.0284 | 2.24 |
| I a | 0.3300 | 0.3785 | 0.5687 | 0.0244 | 0.0380 | 0.0551 | 0.0392 | 3.09 |
| I a | 0.5678 | 0.5188 | 0.3798 | 0.0222 | 0.0366 | 0.0377 | 0.0322 | 2.54 |
| I a | 0.6635 | 0.1948 | 0.7171 | 0.0255 | 0.0317 | 0.0455 | 0.0343 | 2.70 |
| I a | 0.1313 | 0.6719 | 0.2273 | 0.0183 | 0.0268 | 0.0297 | 0.0249 | 1.97 |
| Au a | 0.2956 | 0.1081 | 0.3318 | 0.0214 | 0.0478 | 0.0676 | 0.0456 | 3.60 |
| Au a | 0.5286 | 0.9397 | 0.2230 | 0.0193 | 0.0254 | 0.0771 | 0.0406 | 3.21 |
| Hg a | 0.5473 | 0.7826 | 0.6425 | 0.0237 | 0.0612 | 0.0977 | 0.0609 | 4.81 |
| Hg a | 0.2810 | 0.1899 | 0.8144 | 0.0301 | 0.0600 | 0.0943 | 0.0615 | 4.85 |
| Hg a | 0.9720 | 0.4777 | 0.4773 | 0.0223 | 0.0618 | 0.1060 | 0.0634 | 5.00 |

| T (K) | Mean U of Cu | Mean U of Sr | Mean U of I | Mean U of Au | Mean U of Hg |
| --- | --- | --- | --- | --- | --- |
| 0 | 0.0035 | 0.0027 | 0.0025 | 0.0023 | 0.0030 |
| 100 | 0.0125 | 0.0101 | 0.0111 | 0.0145 | 0.0208 |
| 200 | 0.0242 | 0.0196 | 0.0218 | 0.0288 | 0.0413 |
| 300 | 0.0360 | 0.0292 | 0.0325 | 0.0431 | 0.0619 |
| 400 | 0.0479 | 0.0388 | 0.0433 | 0.0574 | 0.0825 |
| 600 | 0.0718 | 0.0581 | 0.0649 | 0.0861 | 0.1237 |
| 900 | 0.1076 | 0.0871 | 0.0973 | 0.1291 | 0.1855 |

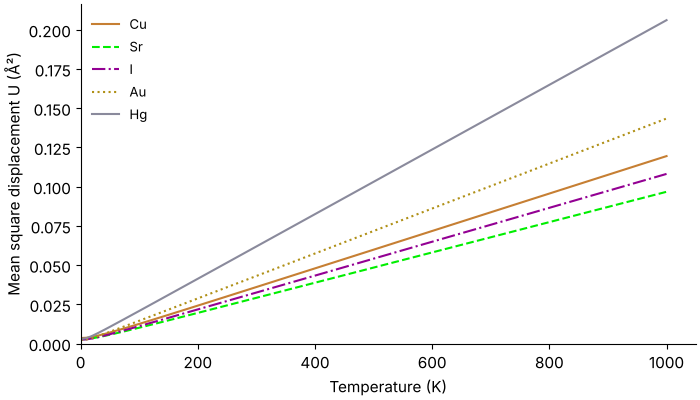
The harmonic mean square displacement along one direction in S455, averaged over directions and over each element's atoms. What remains at 0 K is zero-point motion.

#### The strongest X-ray line, worked through

For 0 1 −2, d = 6.9296 Å, so 2θ = 12.76° and sin θ/λ = 0.0722 per Å. Each element's sum is over its atoms in the calculated cell of 19, and holds their phases and thermal factors.

| Element | f (electrons) | Sum, real part | Imaginary part |
| --- | --- | --- | --- |
| Cu | 27.93 | −0.672 | 0.715 |
| Sr | 35.81 | −0.924 | −0.341 |
| I | 50.83 | 0.795 | −0.005 |
| Au | 76.89 | −1.895 | 0.374 |
| Hg | 77.82 | −2.826 | −0.487 |

Adding f times each sum gives |F| = 377.1 electrons. The line's strength is |F|² times the number of equivalent reflections, 2, times the Lorentz and polarisation factor (1 + cos²2θ)/(sin²θ·cos θ) = 158.9. Neutrons have the same form without the factor 1 + cos²2θ.

#### Lines

From 2θ = 3.1° to 70°, 253 distinct reflections reach 1% of the strongest for X-rays or for neutrons. These are the 150 strongest. Reflections that overlap are listed apart.

| h k l | d (Å) | 2θ (°) | Equivalents | X-ray F (electrons) | X-ray strength (strongest = 100) | Neutron F (fm) | Neutron strength (strongest = 100) |
| --- | --- | --- | --- | --- | --- | --- | --- |
| 0 0 1 | 20.1459 | 4.38 | 2 | 91.1 | 50.2 | 7.1 | 12.6 |
| 0 0 2 | 10.0729 | 8.77 | 2 | 88.8 | 11.8 | 7.2 | 3.2 |
| 0 1 1 | 7.0528 | 12.54 | 2 | 73.3 | 3.9 | 6.0 | 1.1 |
| 0 1 −2 | 6.9296 | 12.76 | 2 | 377.1 | 100.0 | 57.8 | 100.0 |
| 0 0 3 | 6.7153 | 13.17 | 2 | 47.8 | 1.5 | 9.5 | 2.6 |
| 0 1 −3 | 5.6869 | 15.57 | 2 | 128.1 | 7.7 | 17.8 | 6.4 |
| 0 1 3 | 4.7532 | 18.65 | 2 | 116.1 | 4.4 | 19.3 | 5.3 |
| 0 1 −4 | 4.6653 | 19.01 | 2 | 119.2 | 4.4 | 14.4 | 2.8 |
| 1 0 0 | 4.3017 | 20.63 | 2 | 122.5 | 4.0 | 13.4 | 2.1 |
| 1 0 −1 | 4.2946 | 20.67 | 2 | 67.4 | 1.2 | 13.7 | 2.2 |
| 1 0 −2 | 4.1057 | 21.63 | 2 | 63.4 | 1.0 | 13.4 | 1.9 |
| 0 2 −1 | 4.0934 | 21.69 | 2 | 131.1 | 4.1 | 11.4 | 1.4 |
| 0 0 5 | 4.0292 | 22.04 | 2 | 95.9 | 2.1 | 15.5 | 2.5 |
| 0 2 0 | 4.0270 | 22.06 | 2 | 96.3 | 2.1 | 16.5 | 2.8 |
| 1 −1 1 | 3.9813 | 22.31 | 2 | 174.0 | 6.8 | 20.9 | 4.4 |
| 0 1 4 | 3.9611 | 22.43 | 2 | 104.5 | 2.4 | 27.1 | 7.3 |
| 1 0 2 | 3.8217 | 23.26 | 2 | 194.9 | 7.8 | 39.7 | 14.5 |
| 0 2 1 | 3.8187 | 23.27 | 2 | 273.5 | 15.3 | 41.9 | 16.2 |
| 1 0 −3 | 3.7971 | 23.41 | 2 | 261.8 | 13.9 | 29.6 | 8.0 |
| −1 1 2 | 3.7718 | 23.57 | 2 | 85.8 | 1.5 | 24.0 | 5.2 |
| 1 −1 2 | 3.7651 | 23.61 | 2 | 167.1 | 5.6 | 13.0 | 1.5 |
| 1 1 0 | 3.5725 | 24.90 | 2 | 111.9 | 2.2 | 27.5 | 6.1 |
| 0 2 2 | 3.5264 | 25.23 | 2 | 658.9 | 75.0 | 86.7 | 59.4 |
| −1 1 3 | 3.4806 | 25.57 | 2 | 160.1 | 4.3 | 15.7 | 1.9 |
| 1 −1 3 | 3.4726 | 25.63 | 2 | 141.4 | 3.3 | 24.3 | 4.5 |
| 1 0 3 | 3.4695 | 25.66 | 2 | 152.5 | 3.9 | 17.2 | 2.3 |
| 0 2 −4 | 3.4648 | 25.69 | 2 | 179.6 | 5.4 | 9.3 | 0.7 |
| 1 0 −4 | 3.4438 | 25.85 | 2 | 565.2 | 52.5 | 83.9 | 53.0 |
| 1 1 −3 | 3.3903 | 26.27 | 2 | 129.3 | 2.7 | 10.0 | 0.7 |
| 0 1 5 | 3.3685 | 26.44 | 2 | 122.6 | 2.4 | 12.2 | 1.1 |
| 0 0 6 | 3.3576 | 26.53 | 2 | 244.0 | 9.3 | 13.9 | 1.4 |
| 0 1 −6 | 3.3190 | 26.84 | 2 | 127.4 | 2.5 | 21.2 | 3.2 |
| 1 −2 0 | 3.1958 | 27.90 | 2 | 208.3 | 6.1 | 27.4 | 4.9 |
| 1 −2 1 | 3.1909 | 27.94 | 2 | 188.2 | 4.9 | 20.1 | 2.6 |
| −1 1 4 | 3.1665 | 28.16 | 2 | 192.6 | 5.1 | 26.1 | 4.4 |
| 1 1 −4 | 3.1665 | 28.16 | 2 | 126.5 | 2.2 | 22.9 | 3.4 |
| 1 −1 4 | 3.1586 | 28.23 | 2 | 616.7 | 51.8 | 88.3 | 49.7 |
| 1 0 −5 | 3.0978 | 28.80 | 2 | 184.0 | 4.4 | 22.7 | 3.2 |
| 1 −2 3 | 2.9669 | 30.10 | 2 | 157.8 | 3.0 | 14.1 | 1.1 |
| 1 1 3 | 2.9610 | 30.16 | 2 | 115.6 | 1.6 | 19.5 | 2.1 |
| 0 2 4 | 2.9004 | 30.80 | 2 | 144.8 | 2.4 | 26.7 | 3.8 |
| 0 1 −7 | 2.8798 | 31.03 | 2 | 154.5 | 2.7 | 26.1 | 3.6 |
| 0 0 7 | 2.8780 | 31.05 | 2 | 172.3 | 3.3 | 19.9 | 2.1 |
| −1 1 5 | 2.8648 | 31.20 | 2 | 212.2 | 5.0 | 23.3 | 2.9 |
| 1 −1 5 | 2.8575 | 31.28 | 2 | 320.6 | 11.3 | 43.2 | 9.8 |
| −1 2 3 | 2.8108 | 31.81 | 2 | 158.8 | 2.7 | 21.9 | 2.4 |
| 1 0 −6 | 2.7840 | 32.13 | 2 | 206.6 | 4.4 | 21.9 | 2.4 |
| 1 2 −1 | 2.7818 | 32.15 | 2 | 316.2 | 10.3 | 34.0 | 5.8 |
| 1 2 −2 | 2.7747 | 32.24 | 2 | 528.2 | 28.6 | 72.1 | 25.8 |
| 0 3 −1 | 2.7263 | 32.82 | 2 | 241.6 | 5.8 | 42.2 | 8.5 |
| 1 2 −3 | 2.7169 | 32.94 | 2 | 125.3 | 1.5 | 24.1 | 2.8 |
| 1 1 4 | 2.7135 | 32.98 | 2 | 231.7 | 5.2 | 33.0 | 5.2 |
| 0 3 0 | 2.6847 | 33.35 | 2 | 202.1 | 3.9 | 30.6 | 4.4 |
| 1 1 −6 | 2.6727 | 33.50 | 2 | 328.5 | 10.2 | 55.6 | 14.3 |
| 0 3 −3 | 2.6640 | 33.61 | 2 | 155.6 | 2.3 | 17.8 | 1.5 |
| 1 2 1 | 2.6472 | 33.83 | 2 | 171.6 | 2.7 | 20.4 | 1.9 |
| −1 2 4 | 2.6173 | 34.23 | 2 | 144.3 | 1.9 | 19.9 | 1.8 |
| 1 2 −4 | 2.6172 | 34.23 | 2 | 156.7 | 2.2 | 26.6 | 3.1 |
| −1 1 6 | 2.5916 | 34.58 | 2 | 148.9 | 2.0 | 17.4 | 1.3 |
| 0 1 −8 | 2.5374 | 35.35 | 2 | 374.4 | 11.8 | 62.9 | 16.6 |
| 1 2 2 | 2.5252 | 35.52 | 2 | 132.3 | 1.5 | 24.9 | 2.6 |
| 0 0 8 | 2.5182 | 35.62 | 2 | 167.8 | 2.3 | 19.1 | 1.5 |
| 0 3 2 | 2.4850 | 36.12 | 2 | 189.9 | 2.9 | 31.2 | 3.9 |
| 1 1 5 | 2.4807 | 36.18 | 2 | 200.8 | 3.2 | 30.7 | 3.8 |
| 1 −3 2 | 2.4457 | 36.72 | 2 | 352.5 | 9.6 | 51.7 | 10.4 |
| 1 1 −7 | 2.4433 | 36.75 | 2 | 175.1 | 2.4 | 24.4 | 2.3 |
| −1 2 5 | 2.4231 | 37.07 | 2 | 373.6 | 10.6 | 56.6 | 12.3 |
| 1 −2 6 | 2.3997 | 37.45 | 2 | 347.0 | 8.9 | 54.0 | 11.0 |
| 1 −3 3 | 2.3896 | 37.61 | 2 | 315.7 | 7.3 | 51.9 | 10.1 |
| 1 2 3 | 2.3845 | 37.69 | 2 | 161.2 | 1.9 | 29.7 | 3.3 |
| 0 2 6 | 2.3766 | 37.82 | 2 | 128.1 | 1.2 | 21.9 | 1.8 |
| 0 3 −6 | 2.3099 | 38.96 | 2 | 271.7 | 5.0 | 39.8 | 5.6 |
| 1 1 6 | 2.2697 | 39.68 | 2 | 377.0 | 9.2 | 61.7 | 12.9 |
| 0 1 −9 | 2.2647 | 39.77 | 2 | 199.5 | 2.6 | 27.9 | 2.6 |
| −1 2 6 | 2.2384 | 40.26 | 2 | 499.2 | 15.7 | 73.2 | 17.7 |
| 1 1 −8 | 2.2363 | 40.30 | 2 | 196.1 | 2.4 | 28.5 | 2.7 |
| −1 3 3 | 2.2281 | 40.45 | 2 | 200.2 | 2.5 | 34.9 | 4.0 |
| 1 −2 7 | 2.2166 | 40.67 | 2 | 442.8 | 12.1 | 64.4 | 13.5 |
| 0 3 4 | 2.2094 | 40.81 | 2 | 159.7 | 1.6 | 25.5 | 2.1 |
| 1 2 −7 | 2.1974 | 41.04 | 2 | 238.5 | 3.4 | 35.7 | 4.1 |
| 0 3 −7 | 2.1679 | 41.63 | 2 | 198.0 | 2.3 | 35.1 | 3.8 |
| 1 3 −1 | 2.1668 | 41.65 | 2 | 189.4 | 2.1 | 24.3 | 1.8 |
| 2 −1 0 | 2.1628 | 41.73 | 2 | 367.1 | 7.8 | 61.8 | 11.8 |
| −2 1 1 | 2.1622 | 41.74 | 2 | 116.8 | 0.8 | 24.9 | 1.9 |
| 2 0 0 | 2.1508 | 41.97 | 2 | 187.2 | 2.0 | 31.6 | 3.1 |
| 2 0 −2 | 2.1473 | 42.04 | 2 | 200.4 | 2.3 | 40.0 | 4.9 |
| −1 1 8 | 2.1430 | 42.13 | 2 | 317.4 | 5.7 | 55.4 | 9.3 |
| 2 −1 1 | 2.1388 | 42.22 | 2 | 292.8 | 4.9 | 43.7 | 5.8 |
| −2 1 2 | 2.1371 | 42.25 | 2 | 179.3 | 1.8 | 23.2 | 1.6 |
| 0 2 −9 | 2.1261 | 42.48 | 2 | 159.9 | 1.4 | 28.3 | 2.4 |
| 1 3 −4 | 2.1173 | 42.67 | 2 | 289.6 | 4.6 | 40.4 | 4.9 |
| 2 −1 2 | 2.0927 | 43.20 | 2 | 192.6 | 2.0 | 27.8 | 2.3 |
| 1 2 5 | 2.0908 | 43.24 | 2 | 184.5 | 1.8 | 25.9 | 2.0 |
| 1 0 8 | 2.0850 | 43.36 | 2 | 207.3 | 2.3 | 42.4 | 5.2 |
| 1 1 7 | 2.0822 | 43.42 | 2 | 247.2 | 3.2 | 31.7 | 2.9 |
| 0 3 5 | 2.0686 | 43.72 | 2 | 179.3 | 1.7 | 30.2 | 2.6 |
| 1 3 −5 | 2.0572 | 43.98 | 2 | 180.4 | 1.7 | 34.7 | 3.4 |
| 2 0 −4 | 2.0528 | 44.08 | 2 | 230.2 | 2.7 | 30.7 | 2.6 |
| 1 2 −8 | 2.0527 | 44.08 | 2 | 216.4 | 2.4 | 22.2 | 1.4 |
| 0 4 −2 | 2.0467 | 44.22 | 2 | 308.8 | 4.9 | 43.5 | 5.3 |
| −2 1 4 | 2.0252 | 44.71 | 2 | 189.5 | 1.8 | 22.4 | 1.4 |
| 2 1 −3 | 1.9954 | 45.42 | 2 | 180.9 | 1.6 | 26.0 | 1.8 |
| 2 −2 2 | 1.9907 | 45.53 | 2 | 153.3 | 1.1 | 29.7 | 2.3 |
| 1 3 −6 | 1.9825 | 45.73 | 2 | 264.3 | 3.3 | 41.6 | 4.6 |
| 1 2 6 | 1.9514 | 46.50 | 2 | 272.4 | 3.4 | 43.3 | 4.8 |
| 0 2 −10 | 1.9478 | 46.59 | 2 | 411.8 | 7.7 | 66.7 | 11.4 |
| 2 −2 3 | 1.9433 | 46.70 | 2 | 283.4 | 3.6 | 46.6 | 5.5 |
| 1 1 8 | 1.9170 | 47.39 | 2 | 174.4 | 1.3 | 29.3 | 2.1 |
| 2 1 2 | 1.9145 | 47.45 | 2 | 376.3 | 6.2 | 60.3 | 9.0 |
| 2 0 4 | 1.9108 | 47.55 | 2 | 193.4 | 1.6 | 38.3 | 3.6 |
| 1 0 9 | 1.9097 | 47.58 | 2 | 299.6 | 3.9 | 42.8 | 4.5 |
| 2 1 −5 | 1.9001 | 47.83 | 2 | 220.3 | 2.1 | 31.2 | 2.4 |
| 1 −4 4 | 1.8962 | 47.94 | 2 | 171.7 | 1.3 | 28.0 | 1.9 |
| −2 2 4 | 1.8859 | 48.21 | 2 | 175.2 | 1.3 | 33.1 | 2.6 |
| 0 1 10 | 1.8763 | 48.48 | 2 | 433.1 | 7.8 | 71.5 | 12.2 |
| 2 1 3 | 1.8508 | 49.19 | 2 | 340.8 | 4.7 | 46.1 | 5.0 |
| 1 −4 5 | 1.8453 | 49.35 | 2 | 383.1 | 5.8 | 62.3 | 9.0 |
| 0 4 3 | 1.8395 | 49.51 | 2 | 248.3 | 2.4 | 43.8 | 4.4 |
| 2 0 5 | 1.8238 | 49.97 | 2 | 242.3 | 2.3 | 34.8 | 2.8 |
| 2 0 −7 | 1.8111 | 50.34 | 2 | 229.1 | 2.0 | 30.7 | 2.1 |
| 2 2 −2 | 1.8100 | 50.37 | 2 | 193.0 | 1.4 | 36.1 | 2.9 |
| −2 3 1 | 1.8075 | 50.45 | 2 | 345.5 | 4.5 | 56.9 | 7.2 |
| 0 2 −11 | 1.7935 | 50.87 | 2 | 230.3 | 2.0 | 37.8 | 3.1 |
| −2 3 2 | 1.7801 | 51.28 | 2 | 291.1 | 3.1 | 44.2 | 4.3 |
| 0 4 4 | 1.7632 | 51.81 | 2 | 367.7 | 4.8 | 48.6 | 5.1 |
| 1 4 −1 | 1.7472 | 52.32 | 2 | 140.0 | 0.7 | 29.3 | 1.8 |
| −2 3 3 | 1.7408 | 52.53 | 2 | 225.0 | 1.7 | 34.6 | 2.5 |
| 0 4 −8 | 1.7324 | 52.80 | 2 | 376.0 | 4.8 | 55.0 | 6.3 |
| 2 0 −8 | 1.7219 | 53.15 | 2 | 264.0 | 2.3 | 50.5 | 5.2 |
| 0 0 12 | 1.6788 | 54.62 | 2 | 403.1 | 5.1 | 71.3 | 10.0 |
| 1 3 6 | 1.6622 | 55.21 | 2 | 202.2 | 1.3 | 35.7 | 2.5 |
| 2 −2 7 | 1.6578 | 55.37 | 2 | 195.6 | 1.2 | 35.6 | 2.4 |
| 0 4 −9 | 1.6525 | 55.57 | 2 | 273.5 | 2.3 | 46.2 | 4.1 |
| 1 1 −12 | 1.6243 | 56.62 | 2 | 173.5 | 0.9 | 36.9 | 2.5 |
| 1 −5 1 | 1.6042 | 57.40 | 2 | 231.8 | 1.5 | 40.4 | 3.0 |
| 2 −4 1 | 1.6017 | 57.49 | 2 | 317.9 | 2.8 | 54.6 | 5.4 |
| 2 −2 8 | 1.5793 | 58.39 | 2 | 224.7 | 1.4 | 40.8 | 2.9 |
| 2 1 −10 | 1.5289 | 60.51 | 2 | 263.8 | 1.7 | 49.4 | 4.1 |
| −1 4 7 | 1.5213 | 60.84 | 2 | 241.8 | 1.4 | 48.5 | 3.9 |
| −2 2 9 | 1.5064 | 61.51 | 2 | 162.9 | 0.6 | 33.5 | 1.8 |
| 1 3 8 | 1.4927 | 62.14 | 2 | 237.1 | 1.3 | 34.6 | 1.9 |
| 1 5 −3 | 1.4651 | 63.44 | 2 | 188.9 | 0.8 | 34.2 | 1.8 |
| −3 1 3 | 1.4383 | 64.76 | 2 | 318.8 | 2.2 | 51.0 | 3.9 |
| 3 0 0 | 1.4339 | 64.99 | 2 | 192.5 | 0.8 | 37.5 | 2.1 |
| −2 2 10 | 1.4324 | 65.06 | 2 | 186.4 | 0.7 | 35.4 | 1.9 |
| 3 −2 2 | 1.4012 | 66.70 | 2 | 207.0 | 0.9 | 35.2 | 1.8 |
| 1 2 −14 | 1.3839 | 67.65 | 2 | 303.2 | 1.8 | 54.1 | 4.2 |
| 2 4 −1 | 1.3828 | 67.71 | 2 | 238.1 | 1.1 | 40.1 | 2.3 |
| −2 1 12 | 1.3603 | 68.98 | 2 | 214.5 | 0.9 | 44.0 | 2.7 |
| 1 −6 3 | 1.3550 | 69.29 | 2 | 321.3 | 1.9 | 52.9 | 3.9 |

### Limits

As a test, six supercells were drawn from the harmonic phonons' own distribution of displacements, with zero-point motion. This is the rms force that the harmonic constants miss in them, as a share of the whole, at the first of 100, 300 and 600 K where it passes 40%. A large share need not shift an element's mean frequency much.

| T (K) | All atoms of S455 | Cu | Sr | I | Au | Hg |
| --- | --- | --- | --- | --- | --- | --- |
| 300 | 50% | 44% | 38% | 48% | 56% | 53% |

Texture, absorption, anomalous scattering and diffuse scattering are left out. No thermal expansion could be calculated for S455, so its cell is the static one, and a warm sample's lines would shift. Neutrons are strongly absorbed by natural Hg, and that absorption is left out. In S455 50% of the rms force at 300 K isn't harmonic, so its values at that temperature and above are rough. No separate long-range electric term is added to the phonons, so the splitting of longitudinal from transverse optical modes is missing at Γ and rough near it.

## Local structure and the atoms' vibrations of polymorph S455

The phonons here are calculated in the learned interatomic potential that was used for the structure search.

Total scattering and X-ray absorption fine structure see distances between atoms, blurred by vibration. Neighbours tend to move together, so the blur is less than their separate motions would give. For two atoms joined by the unit vector d, the mean square relative displacement is σ² = d·U₁·d + d·U₂·d − 2⟨(d·u₁)(d·u₂)⟩, where U is an atom's own mean square displacement and the last term is summed over all the phonons with their phases.

### Polymorph S455

The phonons are the learned potential's, from a supercell of 190 atoms and a mesh of 20×10×4 wave vectors. Distances are those of its static structure, with no thermal expansion.

#### Near contacts

Each row is a set of contacts that symmetry makes equal, in the first shell of its two elements. Two elements are listed if their shortest distance is within 1.25 times the larger of their nearest-neighbour distances. A shell ends at the widest gap in their distances that begins within 1.35 times the shortest. σ² is in Å². The last column is the share of the two atoms' separate motion at 300 K that their moving together removes.

| Pair | Length (Å) | In the primitive cell | σ² at 20 K | σ² at 100 K | σ² at 200 K | σ² at 300 K | σ² at 450 K | σ² at 600 K | Correlation |
| --- | --- | --- | --- | --- | --- | --- | --- | --- | --- |
| Sr–Cu | 3.701 | 1 | 0.0055 | 0.0121 | 0.0227 | 0.0337 | 0.0502 | 0.0668 | 41% |
| Sr–Cu | 3.834 | 1 | 0.0056 | 0.0129 | 0.0242 | 0.0359 | 0.0536 | 0.0713 | 35% |
| Cu–I | 2.577 | 1 | 0.0024 | 0.0032 | 0.0051 | 0.0073 | 0.0107 | 0.0141 | 87% |
| Cu–I | 2.613 | 1 | 0.0030 | 0.0047 | 0.0081 | 0.0118 | 0.0174 | 0.0231 | 84% |
| Cu–I | 2.625 | 1 | 0.0032 | 0.0049 | 0.0084 | 0.0122 | 0.0181 | 0.0240 | 78% |
| Cu–I | 2.746 | 1 | 0.0042 | 0.0079 | 0.0143 | 0.0211 | 0.0314 | 0.0418 | 64% |
| Cu–Au | 2.681 | 1 | 0.0032 | 0.0061 | 0.0111 | 0.0163 | 0.0243 | 0.0323 | 70% |
| Sr–I | 3.224 | 1 | 0.0027 | 0.0042 | 0.0073 | 0.0107 | 0.0158 | 0.0210 | 79% |
| Sr–I | 3.255 | 1 | 0.0028 | 0.0045 | 0.0078 | 0.0114 | 0.0169 | 0.0224 | 79% |
| Sr–I | 3.269 | 1 | 0.0030 | 0.0052 | 0.0092 | 0.0135 | 0.0201 | 0.0267 | 75% |
| Sr–I | 3.317 | 1 | 0.0032 | 0.0055 | 0.0100 | 0.0146 | 0.0217 | 0.0289 | 72% |
| Sr–I | 3.379 | 1 | 0.0037 | 0.0074 | 0.0138 | 0.0203 | 0.0303 | 0.0403 | 67% |
| Sr–I | 3.466 | 1 | 0.0052 | 0.0135 | 0.0258 | 0.0384 | 0.0575 | 0.0765 | 41% |
| Sr–I | 3.529 | 1 | 0.0052 | 0.0130 | 0.0248 | 0.0369 | 0.0552 | 0.0735 | 53% |
| Au–I | 2.618 | 1 | 0.0014 | 0.0018 | 0.0030 | 0.0042 | 0.0062 | 0.0082 | 90% |
| Au–I | 2.635 | 1 | 0.0015 | 0.0025 | 0.0043 | 0.0062 | 0.0092 | 0.0122 | 88% |
| Au–I | 2.638 | 1 | 0.0014 | 0.0019 | 0.0031 | 0.0045 | 0.0065 | 0.0087 | 90% |
| Au–I | 2.665 | 1 | 0.0016 | 0.0023 | 0.0039 | 0.0056 | 0.0083 | 0.0109 | 90% |
| Au–I | 2.814 | 1 | 0.0026 | 0.0054 | 0.0101 | 0.0149 | 0.0221 | 0.0295 | 81% |
| Au–I | 3.071 | 1 | 0.0095 | 0.0384 | 0.0761 | 0.1140 | 0.1708 | 0.2277 | −18% |
| Hg–I | 2.628 | 1 | 0.0012 | 0.0016 | 0.0026 | 0.0036 | 0.0053 | 0.0070 | 93% |
| Hg–I | 2.633 | 1 | 0.0013 | 0.0016 | 0.0025 | 0.0035 | 0.0052 | 0.0068 | 92% |
| Hg–I | 2.640 | 1 | 0.0013 | 0.0016 | 0.0026 | 0.0037 | 0.0054 | 0.0071 | 92% |
| Hg–I | 2.651 | 1 | 0.0013 | 0.0018 | 0.0029 | 0.0042 | 0.0061 | 0.0081 | 92% |
| Hg–I | 2.665 | 1 | 0.0014 | 0.0019 | 0.0032 | 0.0046 | 0.0067 | 0.0089 | 92% |
| Hg–I | 2.668 | 1 | 0.0014 | 0.0019 | 0.0032 | 0.0046 | 0.0067 | 0.0089 | 93% |
| Au–Au | 2.727 | 1 | 0.0017 | 0.0029 | 0.0053 | 0.0078 | 0.0116 | 0.0154 | 91% |

Where a shell is narrow, a measurement sees its thermal σ² and the static variance of its lengths added together. By kind, and split at any gap of over 0.2 Å, these are:

| Pair | Contacts in the primitive cell | Mean length (Å) | Static variance (Å²) | Thermal σ² at 20 K (Å²) | At 300 K | Range of lengths (Å) | Range of σ² at 300 K |
| --- | --- | --- | --- | --- | --- | --- | --- |
| Sr–Cu | 2 | 3.768 | 0.0044 | 0.0055 | 0.0348 | 3.701 to 3.834 | 0.0337 to 0.0359 |
| Cu–I | 4 | 2.640 | 0.0040 | 0.0032 | 0.0131 | 2.577 to 2.746 | 0.0073 to 0.0211 |
| Cu–Au | 1 | 2.681 | 0.0000 | 0.0032 | 0.0163 | 2.681 to 2.681 | 0.0163 to 0.0163 |
| Sr–I | 7 | 3.348 | 0.0113 | 0.0037 | 0.0209 | 3.224 to 3.529 | 0.0107 to 0.0384 |
| Au–I from 2.62 Å | 5 | 2.674 | 0.0051 | 0.0017 | 0.0071 | 2.618 to 2.814 | 0.0042 to 0.0149 |
| Au–I from 3.07 Å | 1 | 3.071 | 0.0000 | 0.0095 | 0.1140 | 3.071 to 3.071 | 0.1140 to 0.1140 |
| Hg–I | 6 | 2.647 | 0.0002 | 0.0013 | 0.0040 | 2.628 to 2.668 | 0.0035 to 0.0046 |
| Au–Au | 1 | 2.727 | 0.0000 | 0.0017 | 0.0078 | 2.727 to 2.727 | 0.0078 to 0.0078 |

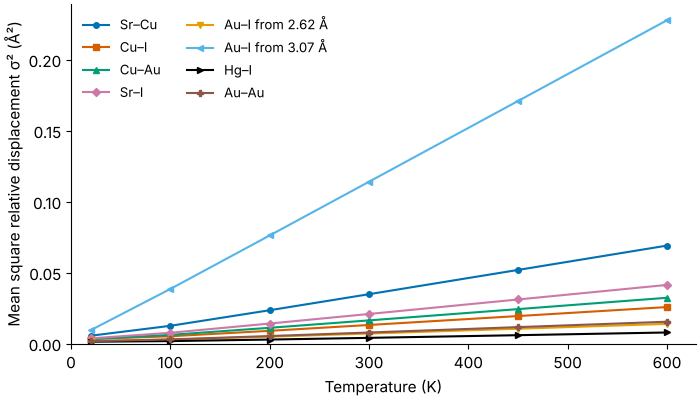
The mean σ² of each kind of near contact in S455. A stiff bond has a small value that rises slowly.

#### Pair distribution

Every pair within 13.5 Å adds a Gaussian of variance σ² at its distance. With ρᵢⱼ(r) the pairs of two elements per Å and per atom, each counted from both of its atoms, ρ the atoms per Å³ and w an element's weight, G(r) = Σ wᵢ·wⱼ·ρᵢⱼ(r)/(⟨w⟩²·r) − 4πr·ρ. Here ρ = 1/36.341. For X-rays w is taken as the atomic number, and for neutrons it is the natural element's scattering length in pymatgen's table. At 300 K, in 1/Å²:

| r (Å) | X-rays | neutrons |
| --- | --- | --- |
| 1.20 | −0.41 | −0.41 |
| 1.30 | −0.45 | −0.45 |
| 1.40 | −0.48 | −0.48 |
| 1.50 | −0.52 | −0.52 |
| 1.60 | −0.55 | −0.55 |
| 1.70 | −0.59 | −0.59 |
| 1.80 | −0.62 | −0.62 |
| 1.90 | −0.66 | −0.66 |
| 2.00 | −0.69 | −0.69 |
| 2.10 | −0.72 | −0.73 |
| 2.20 | −0.76 | −0.76 |
| 2.30 | −0.79 | −0.78 |
| 2.40 | −0.77 | −0.74 |
| 2.50 | −0.31 | −0.21 |
| 2.60 | 2.06 | 2.11 |
| 2.70 | 1.83 | 1.80 |
| 2.80 | −0.08 | −0.12 |
| 2.90 | −0.50 | −0.51 |
| 3.00 | −0.52 | −0.51 |
| 3.10 | −0.36 | −0.32 |
| 3.20 | −0.13 | −0.04 |
| 3.30 | −0.04 | 0.05 |
| 3.40 | −0.13 | −0.07 |
| 3.50 | −0.22 | −0.20 |
| 3.60 | −0.23 | −0.24 |
| 3.70 | −0.18 | −0.23 |
| 3.80 | −0.06 | −0.17 |
| 3.90 | 0.14 | −0.03 |
| 4.00 | 0.47 | 0.24 |
| 4.10 | 0.89 | 0.63 |
| 4.20 | 1.24 | 0.99 |
| 4.30 | 1.31 | 1.11 |
| 4.40 | 1.02 | 0.91 |
| 4.50 | 0.52 | 0.51 |
| 4.60 | 0.05 | 0.11 |
| 4.70 | −0.27 | −0.16 |
| 4.80 | −0.43 | −0.30 |
| 4.90 | −0.46 | −0.33 |
| 5.00 | −0.39 | −0.28 |
| 5.10 | −0.19 | −0.14 |
| 5.20 | 0.06 | 0.02 |
| 5.30 | 0.00 | −0.05 |
| 5.40 | −0.27 | −0.26 |
| 5.50 | −0.40 | −0.37 |
| 5.60 | −0.44 | −0.43 |
| 5.70 | −0.46 | −0.48 |
| 5.80 | −0.48 | −0.52 |
| 5.90 | −0.47 | −0.54 |
| 6.00 | −0.41 | −0.51 |
| 6.10 | −0.31 | −0.41 |
| 6.20 | −0.21 | −0.30 |
| 6.30 | −0.15 | −0.23 |
| 6.40 | −0.16 | −0.23 |
| 6.50 | −0.22 | −0.29 |
| 6.60 | −0.28 | −0.34 |
| 6.70 | −0.27 | −0.32 |
| 6.80 | −0.18 | −0.21 |
| 6.90 | −0.05 | −0.05 |
| 7.00 | 0.10 | 0.12 |
| 7.10 | 0.25 | 0.27 |
| 7.20 | 0.40 | 0.41 |
| 7.30 | 0.53 | 0.51 |
| 7.40 | 0.62 | 0.55 |
| 7.50 | 0.63 | 0.54 |
| 7.60 | 0.55 | 0.48 |
| 7.70 | 0.40 | 0.38 |
| 7.80 | 0.22 | 0.26 |
| 7.90 | 0.05 | 0.16 |
| 8.00 | −0.06 | 0.10 |

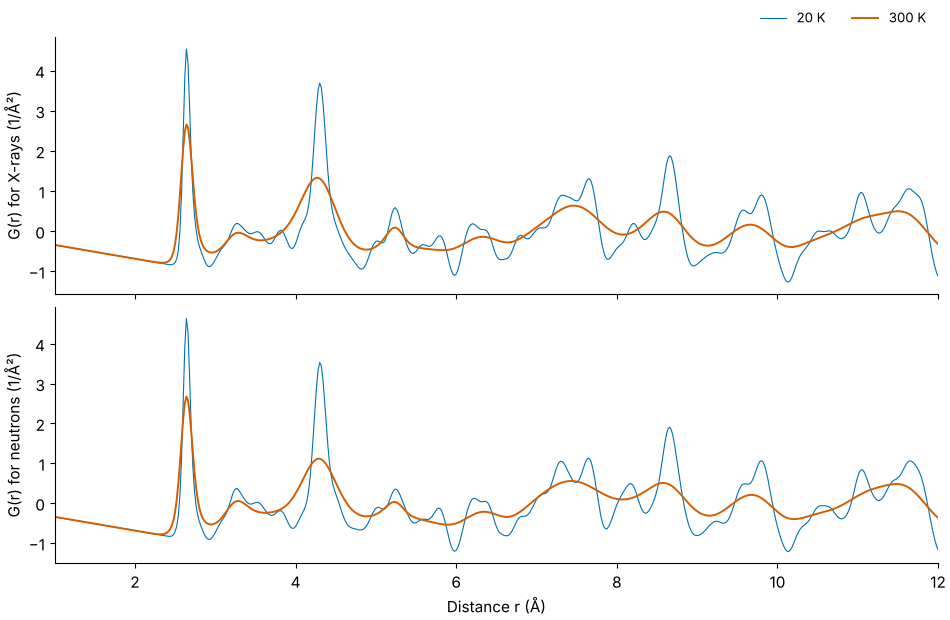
The reduced pair distribution function of S455 at 20 and 300 K, weighted for X-rays and for neutrons. The peaks' widths come from harmonic vibration alone, with no instrument's blur.

#### Kinetic energies and isotopes

An atom's kinetic energy K is half of its share of every mode's energy, and its mean force constant is its mass times its mean square angular frequency. K exceeds the classical 3kT/2 by an amount that, when hot, goes as the force constant over the mass, so among one element's sites the stiffest draws the heavy isotopes most. Modes too soft to count elsewhere are given their classical energy here. For a nominal isotope one unit heavier than the element's mean mass m, whether or not it has one, ln β = (K/kT − 3/2)/(m + 1), to first order in the mass. For the first site below at 300 K that is (39.887/25.852 − 1.5)/(63.55 + 1) = 0.66×10⁻³. Between two phases at equilibrium the difference of their 1000 ln β is the vibrational part of the fractionation, per thousand. In the heaviest elements the nucleus's size matters more.

| Element | Atoms | Nearest neighbour (Å) | K at 20 K (meV) | K at 300 K | K at 600 K | Force constant (N/m) | 1000 ln β at 300 K | At 600 K |
| --- | --- | --- | --- | --- | --- | --- | --- | --- |
| Cu | 1 | 2.577 | 10.444 | 39.887 | 78.114 | 56 | 0.66 | 0.17 |
| Sr | 1 | 3.224 | 9.437 | 39.640 | 77.989 | 60 | 0.38 | 0.09 |
| I | 1 | 2.651 | 7.413 | 39.392 | 77.865 | 62 | 0.19 | 0.05 |
| I | 1 | 2.638 | 7.895 | 39.421 | 77.879 | 65 | 0.19 | 0.05 |
| I | 1 | 2.613 | 6.851 | 39.254 | 77.795 | 48 | 0.14 | 0.04 |
| I | 1 | 2.668 | 7.118 | 39.342 | 77.840 | 57 | 0.17 | 0.04 |
| I | 1 | 3.065 | 6.937 | 39.235 | 77.785 | 46 | 0.14 | 0.03 |
| I | 1 | 2.577 | 7.637 | 39.367 | 77.852 | 60 | 0.18 | 0.04 |
| I | 1 | 2.640 | 7.521 | 39.413 | 77.875 | 64 | 0.19 | 0.05 |
| I | 1 | 2.618 | 8.941 | 39.630 | 77.985 | 86 | 0.26 | 0.06 |
| I | 1 | 2.628 | 7.371 | 39.418 | 77.878 | 65 | 0.19 | 0.05 |
| I | 1 | 2.633 | 7.494 | 39.416 | 77.877 | 65 | 0.19 | 0.05 |
| I | 1 | 2.665 | 7.470 | 39.377 | 77.857 | 61 | 0.18 | 0.05 |
| I | 1 | 2.625 | 8.664 | 39.555 | 77.946 | 79 | 0.23 | 0.06 |
| Au | 1 | 2.638 | 6.936 | 39.350 | 77.844 | 90 | 0.11 | 0.03 |
| Au | 1 | 2.618 | 7.541 | 39.461 | 77.900 | 108 | 0.13 | 0.03 |
| Hg | 1 | 2.640 | 6.221 | 39.347 | 77.843 | 92 | 0.11 | 0.03 |
| Hg | 1 | 2.665 | 6.119 | 39.306 | 77.822 | 85 | 0.10 | 0.03 |
| Hg | 1 | 2.628 | 6.328 | 39.382 | 77.861 | 97 | 0.12 | 0.03 |

### Limits

As a test, six supercells were drawn from the harmonic phonons' own distribution of displacements, with zero-point motion. This is the rms force that the harmonic constants miss in them, as a share of the whole, at the first of 100, 300 and 600 K where it passes 40%. A large share need not shift an element's mean frequency much.

| T (K) | All atoms of S455 | Cu | Sr | I | Au | Hg |
| --- | --- | --- | --- | --- | --- | --- |
| 300 | 50% | 44% | 38% | 48% | 56% | 53% |

The motion is harmonic, so the peaks are symmetric. These values have no error bar of their own. In S455 50% of the rms force at 300 K isn't harmonic, so its values at that temperature and above are rough. No separate long-range electric term is added to the phonons, so the splitting of longitudinal from transverse optical modes is missing at Γ and rough near it. The Au–I shell has no clear end, as the next distance after 3.071 Å is 3.352 Å. Neutrons are strongly absorbed by natural Hg, and that absorption is left out.

## Optical properties of SrCuHg3Au2I12 in polymorph S455

It is one ordered structure, in space group P1.

#### Set-up

The cell has 19 atoms, and these vectors in Å, which fix the axes x, y and z and all fractional coordinates: a₁ = (4.3654, -0.0031, -0.0025); a₂ = (-1.1453, 8.1891, -0.0037); a₃ = (-1.4973, -3.6829, 20.1487). The ground state is that of r²SCAN+rVV10 in VASP, at 600 eV on an 8×4×2 mesh, with 203 valence electrons.

```
       N       E                     dE             d eps       ncg     rms          rms(c)
DAV:   1    -0.579886805716E+03   -0.57989E+03   -0.16075E+01 13965   0.494E+01    0.332E+01
DAV:   2    -0.628107245428E+03   -0.48220E+02   -0.12146E+03 13440   0.132E+02    0.165E+02
DAV:   3    -0.618086264089E+03    0.10021E+02   -0.56176E+01 13380   0.233E+01    0.110E+02
DAV:   4    -0.586996976097E+03    0.31089E+02   -0.57703E+01 13815   0.263E+01    0.285E+01
DAV:   5    -0.579316046572E+03    0.76809E+01   -0.14680E+01 14280   0.239E+01    0.102E+01
DAV:   6    -0.577667520585E+03    0.16485E+01   -0.42492E+00 15765   0.110E+01    0.730E+00
DAV:   7    -0.576601412572E+03    0.10661E+01   -0.15375E+00 15780   0.136E+01    0.551E+00
DAV:   8    -0.576126217655E+03    0.47519E+00   -0.14244E+00 16440   0.143E+01    0.399E+00
DAV:   9    -0.576106574554E+03    0.19643E-01   -0.65506E-01 14880   0.618E+00    0.295E+00
DAV:  10    -0.576109779606E+03   -0.32051E-02   -0.98647E-02 13245   0.189E+00    0.210E+00
DAV:  11    -0.576110064881E+03   -0.28527E-03   -0.15153E-02 14400   0.848E-01    0.165E+00
DAV:  12    -0.576108292920E+03    0.17720E-02   -0.45363E-03 15285   0.787E-01    0.976E-01
DAV:  13    -0.576107452719E+03    0.84020E-03   -0.33240E-03 14040   0.663E-01    0.775E-01
DAV:  14    -0.576107460288E+03   -0.75699E-05   -0.12088E-03 13485   0.247E-01    0.650E-01
DAV:  15    -0.576107514941E+03   -0.54653E-04   -0.37421E-04 15210   0.218E-01    0.626E-01
DAV:  16    -0.576107125537E+03    0.38940E-03   -0.97359E-04 13080   0.297E-01    0.508E-01
DAV:  17    -0.576106800721E+03    0.32482E-03   -0.58898E-04 15075   0.233E-01    0.372E-01
DAV:  18    -0.576106649738E+03    0.15098E-03   -0.34722E-04 13020   0.151E-01    0.314E-01
DAV:  19    -0.576106605079E+03    0.44659E-04   -0.10051E-04 11625   0.428E-02    0.271E-01
DAV:  20    -0.576106530126E+03    0.74952E-04   -0.34795E-05  8625   0.569E-02    0.219E-01
DAV:  21    -0.576106442554E+03    0.87572E-04   -0.17365E-04 14205   0.119E-01    0.118E-01
DAV:  22    -0.576106416820E+03    0.25734E-04   -0.14883E-04 12780   0.766E-02    0.490E-02
DAV:  23    -0.576106418045E+03   -0.12246E-05   -0.69666E-05 12525   0.384E-02    0.252E-02
DAV:  24    -0.576106418752E+03   -0.70740E-06   -0.86763E-06  7185   0.141E-02
   1 F= -.57610642E+03 E0= -.57609299E+03  d E =-.268503E-01
```

Its density was then held while many empty bands were found on other meshes. ε₂ is the sum of the squared dipoles of all the vertical transitions at each energy, broadened by Gaussians of 0.2 eV, and ε₁ follows from it by the Kramers–Kronig relation. This treats electrons and holes as independent, so it has no excitons, no local fields and no transitions that need a phonon. These are the optical run's main settings.

```
ENCUT = 600
NBANDS = 309
ISMEAR = 0
SIGMA = 0.2
METAGGA = R2SCAN
LUSE_VDW = True
BPARAM = 11.95
CPARAM = 0.0093
ICHARG = 11
LOPTICS = True
OMEGAMAX = 120
NEDOS = 12001
CSHIFT = 0.01
```

#### Convergence

Bands cross the Fermi level, so there is no gap, and the free electrons screen light with a plasma energy ωp, which their velocities at the Fermi level set. The run has no spin. Magnetic order or a larger cell, which it doesn't allow, could open a gap. A run is complete up to its top band's lowest level, measured from the Fermi level, and VASP rounds the number of bands up to suit its processors.

On the 8×5×2 mesh VASP gives this tensor of ωp², in eV²:

```
 plasma frequency squared (from intraband transitions)
       0.337       0.060      -0.000
       0.060       0.576      -0.000
      -0.000      -0.000       0.001
```

On the 9×5×2 mesh VASP gives this tensor of ωp², in eV²:

```
 plasma frequency squared (from intraband transitions)
       0.346       0.061      -0.000
       0.061       0.576       0.000
      -0.000       0.000       0.001
```

On the 10×5×2 mesh VASP gives this tensor of ωp², in eV²:

```
 plasma frequency squared (from intraband transitions)
       0.345       0.061      -0.000
       0.061       0.576       0.000
      -0.000       0.000       0.001
```

| Mesh | Distinct points | Bands | Complete to (eV) | ωp² along x (eV²) | Along y | Along z |
| --- | --- | --- | --- | --- | --- | --- |
| 8×5×2 | 42 | 360 | 26.68 | 0.34 | 0.58 | 0.00 |
| 9×5×2 | 46 | 360 | 26.68 | 0.35 | 0.58 | 0.00 |
| 10×5×2 | 52 | 360 | 26.67 | 0.34 | 0.58 | 0.00 |

A metal's sums are rough, so the meshes are averaged. The free electrons add −ωp² / (ω (ω + iγ)) to the tensor, with an assumed damping γ of 0.1 eV. VASP's mean ωp² is 0.307 eV², whose root is 0.55 eV. That is rough, and its filling is smeared by 0.2 eV. The calculation of the carriers, which interpolates the bands to a far denser mesh, gave principal plasma energies of 0.041, 0.659 and 0.906 eV. Those are used from here on, along their own axes: 0.041 eV along (0.00, 0.00, 1.00), 0.659 eV along (0.98, -0.19, 0.00) and 0.906 eV along (0.19, 0.98, 0.00).

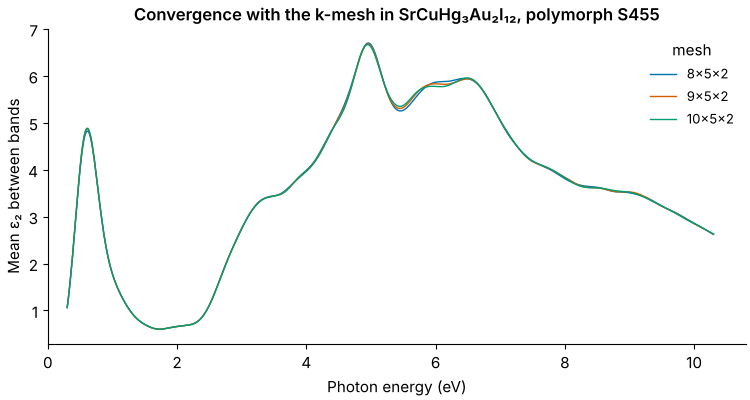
The mean ε₂ of transitions between bands on each k-mesh, as calculated, with no shift and no further smoothing.

#### The spectrum

 These are rows of VASP's imaginary part, every 0.1 eV and then every 0.5, on the 10×5×2 mesh, which has only the transitions between bands.

```
  frequency dependent IMAGINARY DIELECTRIC FUNCTION (independent particle, no local field effects) density-density
     E(ev)      X         Y         Z
    0.100000    0.083295    0.079988    0.115745
    0.200000    0.305211    0.279986    0.457291
    0.300000    0.969921    0.792134    1.416240
    0.400000    2.348043    1.726585    3.256361
    0.500000    4.014740    2.826121    5.353937
    0.600000    4.823964    3.513775    6.314411
    0.700000    4.262090    3.433839    5.565856
    0.800000    3.091040    2.824631    4.012285
    0.900000    2.176029    2.175692    2.713420
    1.000000    1.675373    1.707412    1.941062
    1.100000    1.394950    1.360998    1.501761
    1.200000    1.187317    1.061121    1.214450
    1.300000    1.005154    0.808301    1.026181
    1.400000    0.846888    0.627820    0.924429
    1.500000    0.718275    0.521114    0.869112
    1.600000    0.628987    0.462457    0.817872
    1.700000    0.597959    0.434231    0.776353
    1.800000    0.624468    0.429306    0.772607
    1.900000    0.670755    0.433445    0.798914
    2.000000    0.698876    0.442041    0.833528
    2.100000    0.698231    0.459605    0.866559
    2.200000    0.684404    0.499550    0.893271
    2.300000    0.687092    0.609029    0.939249
    2.400000    0.730172    0.844658    1.063098
    2.500000    0.830986    1.214681    1.298766
    2.600000    1.004736    1.669218    1.624506
    2.700000    1.252554    2.122763    1.993740
    2.800000    1.567688    2.479186    2.370223
    2.900000    1.967185    2.680203    2.730668
    3.000000    2.478076    2.734012    3.045157
    3.100000    3.069777    2.676224    3.277310
    3.200000    3.626850    2.550474    3.440912
    3.300000    4.011069    2.415860    3.600347
    3.400000    4.175643    2.313042    3.759934
    3.500000    4.193288    2.255879    3.878573
    3.600000    4.165342    2.248096    4.007663
    3.700000    4.183602    2.270053    4.249374
    3.800000    4.284626    2.290477    4.585011
    3.900000    4.400460    2.314081    4.881798
    4.000000    4.491787    2.378145    5.084958
    4.100000    4.632811    2.496263    5.270778
    4.200000    4.879660    2.647843    5.515622
    4.300000    5.194135    2.816309    5.807533
    4.400000    5.524821    2.985699    6.046065
    4.500000    5.893299    3.140122    6.182027
    4.600000    6.357715    3.302229    6.392413
    4.700000    6.901750    3.516452    6.910839
    4.800000    7.392495    3.786338    7.645831
    4.900000    7.629737    4.056358    8.178008
    5.000000    7.486815    4.259815    8.107189
    5.100000    7.069508    4.393636    7.390151
    5.200000    6.617685    4.541582    6.400632
    5.300000    6.242139    4.788983    5.556550
    5.400000    5.958262    5.138276    5.006709
    5.500000    5.848627    5.529883    4.731881
    5.600000    5.916450    5.892673    4.683830
    5.700000    5.973202    6.183637    4.780636
    5.800000    5.873577    6.416905    4.925172
    5.900000    5.659358    6.623854    5.043279
    6.000000    5.419585    6.784542    5.124372
    6.100000    5.216046    6.856630    5.239760
    6.200000    5.111879    6.847170    5.436045
    6.300000    5.137675    6.795174    5.654540
    6.400000    5.257291    6.717708    5.815235
    6.500000    5.381473    6.592360    5.895724
    6.600000    5.413811    6.391960    5.892696
    6.700000    5.323999    6.137305    5.783105
    6.800000    5.166869    5.879755    5.554868
    6.900000    5.005417    5.655547    5.224777
    7.000000    4.849262    5.461192    4.849869
    7.100000    4.687547    5.259245    4.524455
    7.200000    4.529795    5.027472    4.292275
    7.300000    4.398425    4.777003    4.120649
    7.400000    4.320362    4.529533    3.995620
    7.500000    4.295891    4.308492    3.941689
    7.600000    4.278188    4.134499    3.949500
    7.700000    4.226451    4.007979    3.965169
    7.800000    4.139417    3.911647    3.947849
    7.900000    4.031979    3.835172    3.894257
    8.000000    3.926970    3.768829    3.798653
    8.100000    3.857245    3.697198    3.666402
    8.200000    3.833562    3.621974    3.550918
    8.300000    3.827478    3.564740    3.496075
    8.400000    3.802729    3.546208    3.500118
    8.500000    3.740619    3.563347    3.537301
    8.600000    3.647105    3.588858    3.562824
    8.700000    3.552691    3.606272    3.556853
    8.800000    3.480331    3.617501    3.553862
    8.900000    3.420557    3.611867    3.582441
    9.000000    3.360543    3.573935    3.622664
    9.100000    3.307037    3.510709    3.631584
    9.200000    3.264070    3.443540    3.584116
    9.300000    3.219174    3.388997    3.488437
    9.400000    3.169984    3.347251    3.367588
    9.500000    3.129822    3.306848    3.239148
    9.600000    3.092584    3.259719    3.116469
    9.700000    3.035814    3.204220    3.005791
    9.800000    2.959393    3.140299    2.906915
    9.900000    2.881065    3.070545    2.823835
   10.000000    2.806590    3.003441    2.752618
   10.100000    2.731847    2.940888    2.675478
   10.200000    2.660122    2.871490    2.585097
   10.300000    2.599696    2.788523    2.492302
   10.500000    2.489674    2.625221    2.339737
   11.000000    2.065347    2.351853    2.085336
   11.500000    1.887208    1.994390    1.842255
   12.000000    1.626845    1.717078    1.640566
   12.500000    1.396278    1.434521    1.413682
   13.000000    1.186049    1.227699    1.205113
   13.500000    1.053693    1.133819    1.088982
   14.000000    0.962239    1.034751    0.998733
   14.500000    0.970206    0.939562    0.963525
   15.000000    0.836485    0.840400    0.814850
   15.500000    0.718938    0.774977    0.753618
   16.000000    0.664681    0.709209    0.696646
   16.500000    0.607206    0.650075    0.613527
   17.000000    0.586538    0.609405    0.562816
   17.500000    0.548296    0.558659    0.517394
   18.000000    0.503870    0.514736    0.495870
   18.500000    0.463783    0.489684    0.455128
   19.000000    0.434957    0.453017    0.430052
   19.500000    0.404576    0.427959    0.405544
   20.000000    0.378765    0.396631    0.386719
   20.500000    0.358800    0.375391    0.367488
   21.000000    0.408545    0.359929    0.381382
   21.500000    0.386933    0.416225    0.475032
   22.000000    0.386300    0.453707    0.426215
   22.500000    0.443136    0.560797    0.455446
   23.000000    0.522431    0.615785    0.490004
   23.500000    0.501158    0.458209    0.460980
   24.000000    0.374607    0.316144    0.391157
   24.500000    0.320734    0.304009    0.338052
   25.000000    0.294220    0.295644    0.286911
```

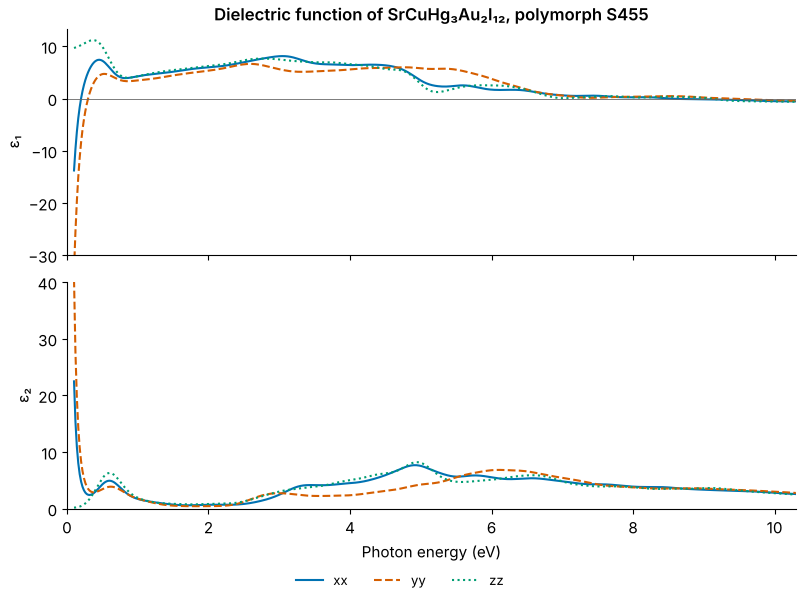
The real (top) and imaginary (bottom) diagonal parts of the dielectric tensor from independent transitions in r²SCAN+rVV10, with the free electrons' term. It is drawn from 0.1 eV, with the scales cut.

The table gives the tensor that results, in the axes above, each value as a mean over 0.02 eV. The complex index is n + ik = √ε, the absorption coefficient is α = 4πk/λ, and the reflectance face on is |(√ε − 1)/(√ε + 1)|². In the table n, k and α are those of the mean of the tensor's diagonal, and R is the mean over its three principal polarisations.

| Energy (eV) | ε₁ xx | ε₁ yy | ε₁ zz | ε₂ xx | ε₂ yy | ε₂ zz | n | k | α (1/µm) | R (%) |
| --- | --- | --- | --- | --- | --- | --- | --- | --- | --- | --- |
| 0.2 | 0.04 | -8.36 | 10.23 | 4.79 | 8.35 | 0.48 | 1.615 | 1.405 | 2.85 | 40.8 |
| 0.3 | 5.06 | 0.07 | 10.93 | 2.46 | 3.49 | 1.43 | 2.371 | 0.519 | 1.58 | 24.4 |
| 0.4 | 7.14 | 3.52 | 11.12 | 2.98 | 2.92 | 3.27 | 2.751 | 0.555 | 2.25 | 23.2 |
| 0.5 | 7.23 | 4.67 | 9.93 | 4.29 | 3.45 | 5.36 | 2.808 | 0.777 | 3.94 | 25.2 |
| 0.6 | 5.93 | 4.48 | 7.49 | 4.94 | 3.88 | 6.31 | 2.625 | 0.961 | 5.84 | 25.0 |
| 0.7 | 4.51 | 3.81 | 5.20 | 4.34 | 3.67 | 5.56 | 2.334 | 0.970 | 6.88 | 22.4 |
| 0.8 | 3.92 | 3.37 | 4.10 | 3.18 | 2.98 | 4.02 | 2.109 | 0.804 | 6.52 | 18.2 |
| 0.9 | 4.01 | 3.33 | 4.01 | 2.25 | 2.28 | 2.72 | 2.034 | 0.595 | 5.42 | 14.9 |
| 1.0 | 4.27 | 3.46 | 4.28 | 1.73 | 1.78 | 1.94 | 2.050 | 0.444 | 4.50 | 13.7 |
| 1.1 | 4.48 | 3.61 | 4.57 | 1.43 | 1.42 | 1.50 | 2.084 | 0.348 | 3.87 | 13.4 |
| 1.2 | 4.65 | 3.76 | 4.82 | 1.21 | 1.11 | 1.21 | 2.118 | 0.278 | 3.38 | 13.5 |
| 1.3 | 4.80 | 3.96 | 5.06 | 1.02 | 0.84 | 1.03 | 2.158 | 0.223 | 2.94 | 13.8 |
| 1.4 | 4.95 | 4.19 | 5.27 | 0.86 | 0.65 | 0.92 | 2.200 | 0.185 | 2.62 | 14.3 |
| 1.5 | 5.13 | 4.42 | 5.44 | 0.73 | 0.54 | 0.87 | 2.241 | 0.159 | 2.42 | 14.8 |
| 1.6 | 5.32 | 4.63 | 5.59 | 0.64 | 0.48 | 0.82 | 2.280 | 0.142 | 2.30 | 15.4 |
| 1.7 | 5.53 | 4.82 | 5.75 | 0.61 | 0.45 | 0.77 | 2.320 | 0.132 | 2.27 | 15.9 |
| 1.8 | 5.72 | 4.99 | 5.92 | 0.63 | 0.44 | 0.77 | 2.358 | 0.131 | 2.38 | 16.5 |
| 1.9 | 5.85 | 5.16 | 6.08 | 0.68 | 0.45 | 0.80 | 2.390 | 0.134 | 2.58 | 16.9 |
| 2.0 | 5.96 | 5.33 | 6.22 | 0.71 | 0.45 | 0.84 | 2.420 | 0.137 | 2.78 | 17.3 |
| 2.1 | 6.07 | 5.52 | 6.37 | 0.70 | 0.47 | 0.87 | 2.451 | 0.139 | 2.95 | 17.8 |
| 2.2 | 6.23 | 5.76 | 6.54 | 0.69 | 0.51 | 0.90 | 2.489 | 0.140 | 3.13 | 18.3 |
| 2.3 | 6.43 | 6.04 | 6.76 | 0.70 | 0.62 | 0.94 | 2.536 | 0.148 | 3.46 | 19.0 |
| 2.4 | 6.67 | 6.33 | 7.03 | 0.74 | 0.85 | 1.06 | 2.590 | 0.171 | 4.15 | 19.8 |
| 2.5 | 6.94 | 6.55 | 7.31 | 0.84 | 1.22 | 1.29 | 2.642 | 0.211 | 5.36 | 20.6 |
| 2.6 | 7.22 | 6.63 | 7.52 | 1.02 | 1.67 | 1.62 | 2.682 | 0.268 | 7.06 | 21.3 |
| 2.7 | 7.49 | 6.52 | 7.63 | 1.27 | 2.13 | 2.00 | 2.706 | 0.332 | 9.09 | 21.9 |
| 2.8 | 7.73 | 6.26 | 7.64 | 1.58 | 2.48 | 2.37 | 2.714 | 0.395 | 11.21 | 22.2 |
| 2.9 | 7.95 | 5.93 | 7.59 | 1.97 | 2.68 | 2.72 | 2.713 | 0.453 | 13.31 | 22.5 |
| 3.0 | 8.10 | 5.61 | 7.48 | 2.47 | 2.74 | 3.03 | 2.706 | 0.508 | 15.44 | 22.6 |
| 3.1 | 8.09 | 5.34 | 7.33 | 3.06 | 2.69 | 3.28 | 2.689 | 0.559 | 17.57 | 22.6 |
| 3.2 | 7.85 | 5.17 | 7.19 | 3.63 | 2.56 | 3.45 | 2.665 | 0.603 | 19.55 | 22.5 |
| 3.3 | 7.44 | 5.11 | 7.09 | 4.02 | 2.42 | 3.61 | 2.637 | 0.635 | 21.24 | 22.4 |
| 3.4 | 7.02 | 5.13 | 7.01 | 4.17 | 2.31 | 3.76 | 2.610 | 0.654 | 22.53 | 22.2 |
| 3.5 | 6.74 | 5.19 | 6.94 | 4.17 | 2.26 | 3.90 | 2.594 | 0.663 | 23.53 | 22.1 |
| 3.6 | 6.59 | 5.26 | 6.93 | 4.15 | 2.25 | 4.04 | 2.590 | 0.672 | 24.52 | 22.2 |
| 3.7 | 6.54 | 5.32 | 6.93 | 4.18 | 2.27 | 4.27 | 2.596 | 0.689 | 25.82 | 22.4 |
| 3.8 | 6.51 | 5.38 | 6.87 | 4.29 | 2.30 | 4.57 | 2.600 | 0.715 | 27.53 | 22.7 |
| 3.9 | 6.45 | 5.46 | 6.72 | 4.42 | 2.32 | 4.83 | 2.600 | 0.742 | 29.32 | 22.9 |
| 4.0 | 6.40 | 5.57 | 6.57 | 4.52 | 2.38 | 5.04 | 2.601 | 0.765 | 31.01 | 23.2 |
| 4.1 | 6.41 | 5.69 | 6.46 | 4.64 | 2.49 | 5.25 | 2.610 | 0.790 | 32.84 | 23.5 |
| 4.2 | 6.46 | 5.78 | 6.35 | 4.84 | 2.65 | 5.51 | 2.623 | 0.826 | 35.16 | 24.0 |
| 4.3 | 6.48 | 5.83 | 6.17 | 5.13 | 2.82 | 5.82 | 2.631 | 0.872 | 38.02 | 24.5 |
| 4.4 | 6.45 | 5.85 | 5.90 | 5.50 | 2.99 | 6.08 | 2.631 | 0.923 | 41.15 | 25.1 |
| 4.5 | 6.35 | 5.88 | 5.66 | 5.92 | 3.14 | 6.24 | 2.628 | 0.970 | 44.26 | 25.5 |
| 4.6 | 6.15 | 5.92 | 5.56 | 6.42 | 3.30 | 6.44 | 2.631 | 1.024 | 47.73 | 26.1 |
| 4.7 | 5.78 | 5.97 | 5.45 | 6.95 | 3.52 | 6.90 | 2.635 | 1.099 | 52.35 | 27.0 |
| 4.8 | 5.17 | 5.98 | 5.01 | 7.43 | 3.78 | 7.60 | 2.612 | 1.200 | 58.37 | 28.1 |
| 4.9 | 4.33 | 5.91 | 4.05 | 7.68 | 4.05 | 8.14 | 2.542 | 1.303 | 64.73 | 29.0 |
| 5.0 | 3.45 | 5.78 | 2.77 | 7.56 | 4.27 | 8.10 | 2.425 | 1.370 | 69.42 | 29.4 |
| 5.1 | 2.80 | 5.68 | 1.72 | 7.13 | 4.40 | 7.40 | 2.299 | 1.373 | 70.95 | 29.2 |
| 5.2 | 2.45 | 5.67 | 1.26 | 6.63 | 4.54 | 6.39 | 2.209 | 1.325 | 69.82 | 28.3 |
| 5.3 | 2.30 | 5.70 | 1.33 | 6.18 | 4.78 | 5.53 | 2.171 | 1.266 | 68.02 | 27.1 |
| 5.4 | 2.32 | 5.68 | 1.64 | 5.83 | 5.14 | 5.00 | 2.172 | 1.226 | 67.09 | 26.1 |
| 5.5 | 2.45 | 5.52 | 1.99 | 5.67 | 5.53 | 4.76 | 2.190 | 1.215 | 67.73 | 25.6 |
| 5.6 | 2.52 | 5.26 | 2.27 | 5.72 | 5.89 | 4.72 | 2.207 | 1.234 | 70.03 | 25.7 |
| 5.7 | 2.39 | 4.93 | 2.45 | 5.85 | 6.18 | 4.79 | 2.207 | 1.270 | 73.39 | 26.1 |
| 5.8 | 2.13 | 4.59 | 2.53 | 5.87 | 6.42 | 4.90 | 2.190 | 1.309 | 76.95 | 26.6 |
| 5.9 | 1.87 | 4.21 | 2.54 | 5.75 | 6.64 | 5.02 | 2.162 | 1.342 | 80.26 | 26.9 |
| 6.0 | 1.70 | 3.77 | 2.52 | 5.55 | 6.80 | 5.13 | 2.129 | 1.368 | 83.19 | 27.1 |
| 6.1 | 1.64 | 3.30 | 2.49 | 5.36 | 6.85 | 5.26 | 2.098 | 1.388 | 85.79 | 27.2 |
| 6.2 | 1.66 | 2.88 | 2.40 | 5.24 | 6.83 | 5.44 | 2.073 | 1.408 | 88.47 | 27.4 |
| 6.3 | 1.67 | 2.51 | 2.22 | 5.23 | 6.78 | 5.63 | 2.048 | 1.435 | 91.65 | 27.8 |
| 6.4 | 1.63 | 2.12 | 1.97 | 5.29 | 6.72 | 5.78 | 2.017 | 1.470 | 95.34 | 28.3 |
| 6.5 | 1.49 | 1.73 | 1.65 | 5.36 | 6.59 | 5.88 | 1.973 | 1.507 | 99.25 | 28.9 |
| 6.6 | 1.27 | 1.37 | 1.27 | 5.37 | 6.39 | 5.91 | 1.915 | 1.538 | 102.88 | 29.4 |
| 6.7 | 1.04 | 1.09 | 0.85 | 5.29 | 6.14 | 5.82 | 1.848 | 1.556 | 105.68 | 29.8 |
| 6.8 | 0.85 | 0.88 | 0.46 | 5.15 | 5.89 | 5.58 | 1.778 | 1.558 | 107.40 | 29.9 |
| 6.9 | 0.72 | 0.72 | 0.19 | 5.00 | 5.66 | 5.23 | 1.712 | 1.546 | 108.15 | 29.8 |
| 7.0 | 0.61 | 0.57 | 0.07 | 4.84 | 5.47 | 4.83 | 1.655 | 1.524 | 108.15 | 29.4 |
| 7.1 | 0.53 | 0.42 | 0.10 | 4.68 | 5.27 | 4.50 | 1.609 | 1.496 | 107.68 | 28.9 |
| 7.2 | 0.50 | 0.27 | 0.18 | 4.51 | 5.04 | 4.28 | 1.572 | 1.467 | 107.05 | 28.3 |
| 7.3 | 0.52 | 0.17 | 0.25 | 4.38 | 4.79 | 4.13 | 1.542 | 1.437 | 106.33 | 27.7 |
| 7.4 | 0.55 | 0.13 | 0.32 | 4.32 | 4.52 | 4.01 | 1.522 | 1.408 | 105.59 | 27.0 |
| 7.5 | 0.53 | 0.16 | 0.40 | 4.31 | 4.29 | 3.94 | 1.510 | 1.384 | 105.24 | 26.5 |
| 7.6 | 0.45 | 0.22 | 0.46 | 4.30 | 4.12 | 3.93 | 1.501 | 1.371 | 105.58 | 26.2 |
| 7.7 | 0.34 | 0.28 | 0.45 | 4.23 | 4.00 | 3.95 | 1.489 | 1.364 | 106.42 | 26.1 |
| 7.8 | 0.27 | 0.31 | 0.39 | 4.12 | 3.91 | 3.94 | 1.471 | 1.357 | 107.27 | 26.0 |
| 7.9 | 0.23 | 0.34 | 0.31 | 4.00 | 3.84 | 3.90 | 1.452 | 1.347 | 107.88 | 25.8 |
| 8.0 | 0.23 | 0.35 | 0.24 | 3.90 | 3.77 | 3.81 | 1.433 | 1.335 | 108.24 | 25.6 |
| 8.1 | 0.25 | 0.36 | 0.20 | 3.85 | 3.70 | 3.69 | 1.418 | 1.320 | 108.38 | 25.3 |
| 8.2 | 0.25 | 0.38 | 0.22 | 3.83 | 3.63 | 3.57 | 1.409 | 1.305 | 108.49 | 24.9 |
| 8.3 | 0.20 | 0.41 | 0.28 | 3.84 | 3.58 | 3.51 | 1.405 | 1.295 | 108.93 | 24.7 |
| 8.4 | 0.12 | 0.45 | 0.33 | 3.82 | 3.56 | 3.50 | 1.403 | 1.292 | 109.98 | 24.6 |
| 8.5 | 0.02 | 0.46 | 0.34 | 3.76 | 3.57 | 3.53 | 1.397 | 1.295 | 111.57 | 24.7 |
| 8.6 | -0.06 | 0.45 | 0.30 | 3.66 | 3.58 | 3.55 | 1.384 | 1.298 | 113.18 | 24.9 |
| 8.7 | -0.09 | 0.42 | 0.26 | 3.55 | 3.59 | 3.54 | 1.371 | 1.298 | 114.46 | 25.0 |
| 8.8 | -0.10 | 0.36 | 0.25 | 3.47 | 3.61 | 3.53 | 1.362 | 1.298 | 115.81 | 25.1 |
| 8.9 | -0.12 | 0.28 | 0.22 | 3.41 | 3.61 | 3.57 | 1.353 | 1.305 | 117.70 | 25.3 |
| 9.0 | -0.13 | 0.19 | 0.13 | 3.35 | 3.57 | 3.63 | 1.338 | 1.315 | 119.92 | 25.7 |
| 9.1 | -0.15 | 0.12 | -0.02 | 3.30 | 3.51 | 3.66 | 1.318 | 1.324 | 122.10 | 26.0 |
| 9.2 | -0.17 | 0.07 | -0.19 | 3.26 | 3.45 | 3.61 | 1.293 | 1.330 | 124.03 | 26.4 |
| 9.3 | -0.21 | 0.03 | -0.33 | 3.22 | 3.40 | 3.50 | 1.266 | 1.332 | 125.58 | 26.7 |
| 9.4 | -0.24 | -0.02 | -0.43 | 3.17 | 3.36 | 3.37 | 1.240 | 1.330 | 126.72 | 27.0 |
| 9.5 | -0.27 | -0.07 | -0.49 | 3.13 | 3.31 | 3.23 | 1.216 | 1.325 | 127.62 | 27.1 |
| 9.6 | -0.31 | -0.13 | -0.52 | 3.10 | 3.26 | 3.11 | 1.194 | 1.321 | 128.57 | 27.3 |
| 9.7 | -0.37 | -0.19 | -0.53 | 3.05 | 3.21 | 3.00 | 1.171 | 1.318 | 129.59 | 27.5 |
| 9.8 | -0.44 | -0.25 | -0.54 | 2.98 | 3.14 | 2.91 | 1.147 | 1.313 | 130.41 | 27.6 |
| 9.9 | -0.48 | -0.29 | -0.56 | 2.90 | 3.06 | 2.83 | 1.123 | 1.305 | 130.94 | 27.7 |
| 10.0 | -0.51 | -0.32 | -0.57 | 2.81 | 3.00 | 2.76 | 1.101 | 1.296 | 131.39 | 27.8 |
| 10.1 | -0.53 | -0.36 | -0.59 | 2.73 | 2.94 | 2.67 | 1.079 | 1.288 | 131.86 | 27.9 |
| 10.2 | -0.54 | -0.40 | -0.61 | 2.66 | 2.87 | 2.59 | 1.057 | 1.279 | 132.18 | 28.0 |
| 10.5 | -0.59 | -0.45 | -0.59 | 2.48 | 2.62 | 2.33 | 0.999 | 1.241 | 132.10 | 27.9 |
| 11.0 | -0.61 | -0.56 | -0.53 | 2.07 | 2.36 | 2.09 | 0.916 | 1.185 | 132.10 | 27.8 |
| 11.5 | -0.54 | -0.58 | -0.51 | 1.89 | 2.00 | 1.84 | 0.849 | 1.125 | 131.07 | 27.5 |
| 12.0 | -0.53 | -0.57 | -0.49 | 1.62 | 1.72 | 1.64 | 0.779 | 1.066 | 129.64 | 27.6 |
| 12.5 | -0.50 | -0.52 | -0.45 | 1.40 | 1.43 | 1.42 | 0.710 | 0.996 | 126.18 | 27.5 |
| 13.0 | -0.37 | -0.35 | -0.36 | 1.19 | 1.23 | 1.20 | 0.670 | 0.900 | 118.62 | 25.5 |
| 13.5 | -0.24 | -0.24 | -0.23 | 1.05 | 1.13 | 1.09 | 0.661 | 0.823 | 112.63 | 23.1 |
| 14.0 | -0.12 | -0.17 | -0.14 | 0.97 | 1.03 | 1.00 | 0.658 | 0.759 | 107.64 | 20.8 |
| 14.5 | -0.12 | -0.12 | -0.12 | 0.97 | 0.94 | 0.97 | 0.650 | 0.739 | 108.61 | 20.5 |
| 15.0 | -0.11 | -0.06 | -0.09 | 0.83 | 0.84 | 0.81 | 0.612 | 0.677 | 102.90 | 19.9 |
| 15.5 | -0.02 | 0.01 | 0.00 | 0.72 | 0.78 | 0.75 | 0.610 | 0.614 | 96.42 | 17.9 |
| 16.0 | 0.04 | 0.05 | 0.03 | 0.67 | 0.71 | 0.70 | 0.606 | 0.570 | 92.46 | 16.6 |
| 16.5 | 0.12 | 0.11 | 0.08 | 0.61 | 0.65 | 0.61 | 0.607 | 0.515 | 86.09 | 14.8 |
| 17.0 | 0.17 | 0.16 | 0.15 | 0.58 | 0.61 | 0.56 | 0.618 | 0.474 | 81.63 | 13.0 |
| 17.5 | 0.20 | 0.19 | 0.20 | 0.55 | 0.56 | 0.52 | 0.622 | 0.435 | 77.21 | 11.8 |
| 18.0 | 0.24 | 0.25 | 0.25 | 0.51 | 0.52 | 0.49 | 0.635 | 0.399 | 72.70 | 10.3 |
| 18.5 | 0.27 | 0.29 | 0.29 | 0.47 | 0.49 | 0.46 | 0.645 | 0.365 | 68.42 | 9.1 |
| 19.0 | 0.32 | 0.32 | 0.33 | 0.43 | 0.45 | 0.43 | 0.659 | 0.332 | 63.94 | 7.9 |
| 19.5 | 0.36 | 0.36 | 0.37 | 0.40 | 0.43 | 0.41 | 0.677 | 0.305 | 60.23 | 6.8 |
| 20.0 | 0.40 | 0.41 | 0.42 | 0.38 | 0.40 | 0.39 | 0.697 | 0.278 | 56.43 | 5.7 |
| 20.5 | 0.45 | 0.45 | 0.46 | 0.36 | 0.38 | 0.37 | 0.721 | 0.255 | 53.01 | 4.7 |
| 21.0 | 0.53 | 0.52 | 0.55 | 0.40 | 0.36 | 0.38 | 0.771 | 0.247 | 52.50 | 3.6 |
| 21.5 | 0.50 | 0.56 | 0.53 | 0.38 | 0.42 | 0.47 | 0.776 | 0.272 | 59.35 | 3.9 |
| 22.0 | 0.57 | 0.63 | 0.52 | 0.39 | 0.46 | 0.42 | 0.802 | 0.264 | 58.96 | 3.3 |
| 22.5 | 0.57 | 0.58 | 0.52 | 0.43 | 0.56 | 0.45 | 0.803 | 0.298 | 68.04 | 3.9 |
| 23.0 | 0.58 | 0.48 | 0.53 | 0.53 | 0.61 | 0.49 | 0.803 | 0.339 | 78.93 | 4.6 |
| 23.5 | 0.36 | 0.25 | 0.38 | 0.49 | 0.46 | 0.47 | 0.672 | 0.352 | 83.83 | 8.1 |
| 24.0 | 0.42 | 0.40 | 0.45 | 0.38 | 0.32 | 0.39 | 0.699 | 0.260 | 63.15 | 5.4 |
| 24.5 | 0.42 | 0.44 | 0.40 | 0.32 | 0.31 | 0.34 | 0.690 | 0.233 | 57.86 | 5.2 |
| 25.0 | 0.44 | 0.46 | 0.44 | 0.29 | 0.29 | 0.28 | 0.702 | 0.206 | 52.10 | 4.5 |

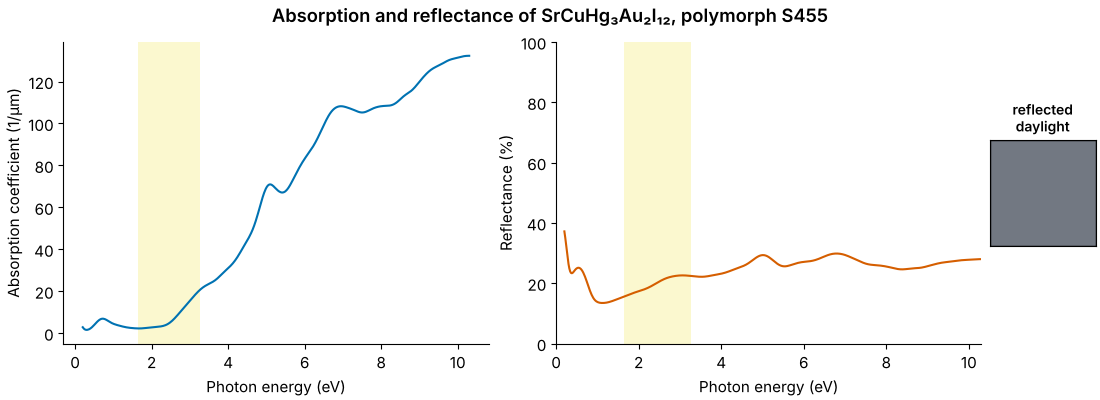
The absorption coefficient of the mean permittivity (left), and the reflectance face on as a mean over polarisations, smoothed by 0.05 eV (middle). Yellow marks the visible range. The square is the colour of reflected daylight.

Reflected daylight has the CIELAB coordinates L* 50, a* 0, b* -6, which is grey.

These are the most prominent peaks of the mean ε₂ between bands below 10 eV, after smoothing by 0.1 eV.

| Energy (eV) | ε₂ |
| --- | --- |
| 0.62 | 4.33 |
| 4.96 | 6.51 |
| 6.46 | 5.92 |

#### Energy loss and films

A fast electron loses energy in proportion to −Im(1/ε), which peaks at a plasmon, where ε₁ passes through zero. A peak at which ε₁ stays far from zero comes from transitions between bands, and the main plasmon can lie above the range shown. Local fields, which are left out, move such peaks.

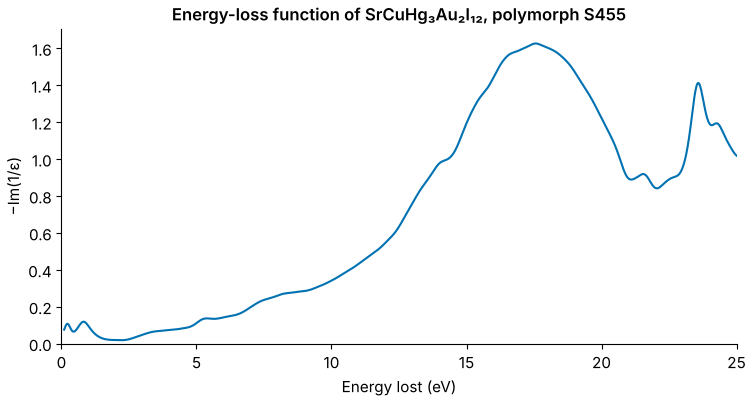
The loss function of the mean permittivity, as fast electrons would see it at small angles, smoothed by 0.1 eV.

| Peak (eV) | −Im(1/ε) | ε₁ there | ε₂ there |
| --- | --- | --- | --- |
| 17.56 | 1.63 | 0.20 | 0.54 |
| 23.58 | 1.41 | 0.33 | 0.43 |

A free-standing film of thickness d passes the share |(1 − r²) e^(iδ) / (1 − r² e^(2iδ))|² of the light, with r = (√ε − 1)/(√ε + 1) and δ = 2π √ε d/λ. The table gives it in %, for the mean permittivity.

| Wavelength (nm) | 5 nm | 20 nm | 50 nm |
| --- | --- | --- | --- |
| 193 | 45.5 | 10.7 | 0.6 |
| 248 | 49.0 | 14.6 | 2.1 |
| 355 | 72.6 | 33.6 | 20.6 |
| 405 | 77.6 | 38.3 | 25.6 |
| 486 | 89.2 | 54.5 | 35.6 |
| 589 | 94.9 | 71.5 | 44.7 |
| 656 | 95.9 | 76.5 | 49.1 |
| 1064 | 96.1 | 84.0 | 63.0 |
| 1550 | 93.4 | 76.6 | 53.9 |
| 2500 | 94.7 | 79.8 | 57.2 |

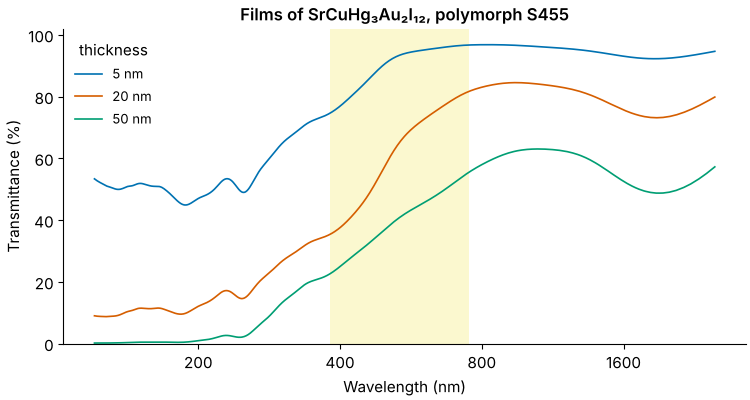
The transmittance of free-standing films of fine grains. Yellow marks the visible range.

#### Error bars

Each value was found again on each mesh alone. Its error bar is their standard deviation. The meshes are close to each other, and all have the same count along a₂ and a₃, so that covers only part of the sampling's error, and not the smearing, the functional or the assumed damping. Every mesh has the carriers' plasma energies, whose own error is left out.

|  | Value | 8×5×2 | 9×5×2 | 10×5×2 | ± |
| --- | --- | --- | --- | --- | --- |
| Plasma edge along x, where ε₁ first rises through zero (eV) | 0.20 | 0.20 | 0.20 | 0.20 | 0.00 |
| Plasma edge along y, where ε₁ first rises through zero (eV) | 0.30 | 0.30 | 0.30 | 0.30 | 0.00 |
| Reflectance at 193 nm (%) | 28.4 | 28.6 | 28.4 | 28.4 | 0.1 |
| Reflectance at 450 nm (%) | 22.1 | 22.1 | 22.1 | 22.1 | 0.0 |
| Reflectance at 589 nm (%) | 17.8 | 17.8 | 17.8 | 17.8 | 0.0 |
| Reflectance at 1550 nm (%) | 18.2 | 18.2 | 18.2 | 18.1 | 0.0 |

#### Limits

n, k, α, the loss function and the films use the plain mean of ε, which is rough wherever ε₁ has unlike signs along the axes.



Further known sources of error: the limited number of empty bands.

## Fermi surface and conduction of SrCuHg3Au2I12 (S455)

The bands are VASP's, in r²SCAN, with a Hubbard U where the polymorph has one.

The values are those of state S455, which stands for the polymorph.

The cell, in Å, is the one relaxed in r²SCAN+rVV10, with 19 atoms. Tensors are in its Cartesian frame.

```
    4.3654    -0.0031    -0.0025
   -1.1453     8.1891    -0.0037
   -1.4973    -3.6829    20.1487
```

The density was found in r²SCAN without spin polarisation or U, in VASP, with plane waves to 500 eV on a 7×4×2 mesh. The levels were then calculated on a 16×8×4 mesh, at 260 distinct points, and BoltzTraP2's Fourier series carried them to a 125×63×25 one. These are the levels of the 7 bands that come nearest to the Fermi level, in eV from VASP's value of it, at the 120 points where one is nearest.

| k | Band 96 | Band 97 | Band 98 | Band 99 | Band 100 | Band 101 | Band 102 |
| --- | --- | --- | --- | --- | --- | --- | --- |
| (−0.125, 0.25, 0.25) | −0.854 | −0.792 | −0.698 | −0.615 | −0.544 | −0.459 | −0.001 |
| (−0.125, 0.25, 0.5) | −0.828 | −0.786 | −0.708 | −0.615 | −0.541 | −0.459 | 0.002 |
| (−0.125, 0.25, 0) | −0.868 | −0.791 | −0.703 | −0.617 | −0.553 | −0.455 | 0.005 |
| (0.188, 0.375, 0) | −0.974 | −0.906 | −0.838 | −0.724 | −0.616 | −0.500 | −0.005 |
| (0.188, 0.375, 0.25) | −0.973 | −0.911 | −0.822 | −0.746 | −0.611 | −0.507 | −0.005 |
| (−0.125, 0.375, 0) | −0.922 | −0.820 | −0.736 | −0.624 | −0.553 | −0.477 | 0.007 |
| (−0.188, −0.375, 0.25) | −0.989 | −0.903 | −0.821 | −0.706 | −0.629 | −0.508 | −0.007 |
| (0.125, −0.25, 0.25) | −0.828 | −0.787 | −0.715 | −0.617 | −0.550 | −0.455 | 0.007 |
| (0.188, 0.375, 0.5) | −0.982 | −0.902 | −0.803 | −0.734 | −0.623 | −0.514 | −0.007 |
| (−0.25, −0.25, 0.25) | −0.982 | −0.930 | −0.864 | −0.717 | −0.681 | −0.546 | 0.008 |
| (0.25, 0.25, 0) | −0.996 | −0.915 | −0.891 | −0.758 | −0.657 | −0.526 | 0.009 |
| (0.312, 0.25, 0.25) | −1.016 | −0.981 | −0.882 | −0.830 | −0.684 | −0.570 | −0.009 |
| (0.312, 0.25, 0) | −1.019 | −0.958 | −0.926 | −0.807 | −0.679 | −0.562 | −0.010 |
| (−0.312, −0.25, 0.25) | −1.022 | −0.975 | −0.918 | −0.756 | −0.695 | −0.576 | −0.010 |
| (0.25, 0.25, 0.5) | −0.988 | −0.930 | −0.838 | −0.762 | −0.663 | −0.546 | 0.010 |
| (0.312, 0.25, 0.5) | −1.014 | −0.994 | −0.898 | −0.760 | −0.704 | −0.586 | −0.010 |
| (0.25, 0.25, 0.25) | −0.997 | −0.924 | −0.849 | −0.795 | −0.650 | −0.527 | 0.011 |
| (−0.125, 0.375, 0.25) | −0.908 | −0.828 | −0.725 | −0.618 | −0.549 | −0.476 | 0.011 |
| (0.125, −0.375, 0.25) | −0.908 | −0.815 | −0.748 | −0.622 | −0.550 | −0.480 | 0.012 |
| (−0.375, 0.125, 0) | −0.914 | −0.879 | −0.810 | −0.673 | −0.641 | −0.558 | −0.014 |
| (−0.375, 0.125, 0.25) | −0.919 | −0.896 | −0.789 | −0.685 | −0.621 | −0.570 | −0.015 |
| (0.375, −0.125, 0.25) | −0.902 | −0.878 | −0.812 | −0.703 | −0.629 | −0.551 | −0.016 |
| (−0.125, 0.375, 0.5) | −0.893 | −0.824 | −0.734 | −0.616 | −0.547 | −0.479 | 0.016 |
| (−0.375, 0.125, 0.5) | −0.925 | −0.892 | −0.779 | −0.716 | −0.617 | −0.560 | −0.017 |
| (−0.438, 0.125, 0.5) | −0.949 | −0.884 | −0.824 | −0.721 | −0.611 | −0.586 | 0.026 |
| (0.375, 0.25, 0.5) | −1.038 | −1.023 | −0.916 | −0.766 | −0.712 | −0.622 | −0.026 |
| (−0.438, 0.125, 0) | −0.958 | −0.918 | −0.861 | −0.667 | −0.635 | −0.578 | 0.027 |
| (−0.188, 0.125, 0) | −0.815 | −0.775 | −0.681 | −0.669 | −0.578 | −0.460 | −0.027 |
| (0.375, 0.25, 0) | −1.035 | −0.997 | −0.912 | −0.850 | −0.678 | −0.601 | −0.027 |
| (−0.438, 0.125, 0.25) | −0.942 | −0.904 | −0.849 | −0.683 | −0.615 | −0.593 | 0.027 |
| (0.375, 0.25, 0.25) | −1.033 | −1.017 | −0.897 | −0.829 | −0.694 | −0.619 | −0.027 |
| (−0.375, −0.25, 0.25) | −1.041 | −0.999 | −0.930 | −0.797 | −0.686 | −0.604 | −0.027 |
| (0.438, −0.125, 0.25) | −0.958 | −0.885 | −0.850 | −0.704 | −0.621 | −0.575 | 0.027 |
| (0.25, 0, 0.25) | −0.848 | −0.790 | −0.741 | −0.663 | −0.604 | −0.482 | 0.028 |
| (0.25, 0, 0) | −0.847 | −0.794 | −0.726 | −0.694 | −0.593 | −0.488 | 0.029 |
| (−0.188, 0.125, 0.25) | −0.815 | −0.772 | −0.702 | −0.634 | −0.578 | −0.472 | −0.029 |
| (0.188, −0.125, 0.25) | −0.804 | −0.773 | −0.724 | −0.647 | −0.580 | −0.454 | −0.029 |
| (0.25, 0, 0.5) | −0.893 | −0.771 | −0.744 | −0.635 | −0.597 | −0.498 | 0.030 |
| (−0.125, 0.125, 0.5) | −0.790 | −0.763 | −0.656 | −0.606 | −0.528 | −0.436 | 0.030 |
| (−0.25, 0, 0.25) | −0.901 | −0.775 | −0.740 | −0.655 | −0.582 | −0.506 | 0.031 |
| (−0.188, 0.125, 0.5) | −0.810 | −0.771 | −0.725 | −0.630 | −0.580 | −0.465 | −0.031 |
| (−0.125, 0.125, 0.25) | −0.785 | −0.758 | −0.656 | −0.603 | −0.527 | −0.437 | 0.033 |
| (0.125, 0.5, 0.25) | −0.953 | −0.849 | −0.754 | −0.639 | −0.551 | −0.475 | 0.033 |
| (−0.188, −0.25, 0.25) | −0.950 | −0.865 | −0.798 | −0.708 | −0.619 | −0.504 | 0.034 |
| (0.188, 0.25, 0) | −0.954 | −0.864 | −0.837 | −0.713 | −0.605 | −0.490 | 0.035 |
| (0.125, 0.5, 0) | −0.956 | −0.836 | −0.755 | −0.631 | −0.554 | −0.472 | 0.035 |
| (0.125, −0.125, 0.25) | −0.798 | −0.746 | −0.657 | −0.617 | −0.530 | −0.426 | 0.035 |
| (0.125, 0.5, 0.5) | −0.926 | −0.857 | −0.740 | −0.632 | −0.559 | −0.471 | 0.037 |
| (−0.125, 0.125, 0) | −0.795 | −0.741 | −0.657 | −0.615 | −0.529 | −0.426 | 0.038 |
| (0.188, 0, 0.25) | −0.822 | −0.756 | −0.721 | −0.642 | −0.558 | −0.455 | 0.038 |
| (0.188, 0, 0) | −0.818 | −0.761 | −0.701 | −0.657 | −0.551 | −0.459 | 0.039 |
| (−0.125, 0.5, 0.25) | −0.944 | −0.846 | −0.740 | −0.622 | −0.562 | −0.470 | 0.039 |
| (0.188, 0.25, 0.25) | −0.970 | −0.869 | −0.815 | −0.727 | −0.599 | −0.489 | 0.040 |
| (0.188, 0, 0.5) | −0.834 | −0.743 | −0.701 | −0.627 | −0.558 | −0.473 | 0.040 |
| (0.188, 0.25, 0.5) | −0.964 | −0.867 | −0.781 | −0.735 | −0.608 | −0.503 | 0.040 |
| (−0.188, 0, 0.25) | −0.831 | −0.749 | −0.682 | −0.641 | −0.549 | −0.478 | 0.041 |
| (0.312, 0, 0.25) | −0.870 | −0.832 | −0.765 | −0.684 | −0.616 | −0.506 | 0.042 |
| (0.312, 0, 0.5) | −0.907 | −0.839 | −0.787 | −0.643 | −0.607 | −0.519 | 0.043 |
| (0.312, 0, 0) | −0.864 | −0.838 | −0.764 | −0.706 | −0.608 | −0.510 | 0.044 |
| (−0.312, 0, 0.25) | −0.917 | −0.840 | −0.792 | −0.661 | −0.594 | −0.525 | 0.045 |
| (−0.188, 0.5, 0.25) | −1.012 | −0.906 | −0.818 | −0.692 | −0.630 | −0.512 | −0.046 |
| (−0.438, −0.25, 0.25) | −1.022 | −1.008 | −0.920 | −0.794 | −0.684 | −0.636 | −0.046 |
| (0.438, 0.25, 0.5) | −1.032 | −1.004 | −0.899 | −0.756 | −0.715 | −0.654 | −0.046 |
| (0.188, 0.5, 0.5) | −0.989 | −0.902 | −0.802 | −0.709 | −0.629 | −0.517 | −0.046 |
| (−0.312, 0.125, 0) | −0.877 | −0.823 | −0.765 | −0.685 | −0.647 | −0.525 | −0.047 |
| (−0.312, 0.125, 0.25) | −0.900 | −0.841 | −0.745 | −0.678 | −0.639 | −0.536 | −0.047 |
| (0.438, 0.25, 0) | −1.028 | −0.996 | −0.917 | −0.822 | −0.676 | −0.644 | −0.048 |
| (0.438, 0.25, 0.25) | −1.036 | −0.989 | −0.895 | −0.794 | −0.696 | −0.662 | −0.048 |
| (0.25, 0.125, 0) | −0.906 | −0.833 | −0.817 | −0.710 | −0.648 | −0.503 | 0.049 |
| (0.312, −0.125, 0.25) | −0.857 | −0.842 | −0.758 | −0.712 | −0.632 | −0.518 | −0.049 |
| (0.25, 0.125, 0.25) | −0.902 | −0.860 | −0.799 | −0.723 | −0.620 | −0.500 | 0.050 |
| (−0.312, 0.125, 0.5) | −0.893 | −0.843 | −0.729 | −0.717 | −0.625 | −0.528 | −0.050 |
| (0.188, 0.5, 0) | −0.993 | −0.898 | −0.824 | −0.711 | −0.621 | −0.514 | −0.051 |
| (0.188, 0.5, 0.25) | −0.971 | −0.899 | −0.805 | −0.732 | −0.620 | −0.519 | −0.051 |
| (−0.25, −0.125, 0.25) | −0.942 | −0.843 | −0.768 | −0.727 | −0.636 | −0.515 | 0.052 |
| (0.312, 0.125, 0) | −0.936 | −0.882 | −0.809 | −0.733 | −0.678 | −0.523 | 0.053 |
| (0.312, 0.125, 0.25) | −0.933 | −0.894 | −0.837 | −0.751 | −0.640 | −0.523 | 0.053 |
| (0.25, 0.125, 0.5) | −0.936 | −0.846 | −0.773 | −0.730 | −0.613 | −0.512 | 0.053 |
| (−0.25, 0.125, 0) | −0.849 | −0.780 | −0.718 | −0.698 | −0.624 | −0.491 | −0.054 |
| (0.25, 0.375, 0) | −0.999 | −0.946 | −0.914 | −0.774 | −0.676 | −0.548 | −0.055 |
| (−0.25, 0.125, 0.25) | −0.878 | −0.779 | −0.726 | −0.654 | −0.634 | −0.503 | −0.055 |
| (0.25, −0.125, 0.25) | −0.825 | −0.802 | −0.736 | −0.695 | −0.616 | −0.484 | −0.055 |
| (−0.312, −0.125, 0.25) | −0.959 | −0.895 | −0.794 | −0.740 | −0.672 | −0.530 | 0.055 |
| (0.312, 0.125, 0.5) | −0.966 | −0.902 | −0.825 | −0.748 | −0.638 | −0.530 | 0.055 |
| (−0.25, −0.375, 0.25) | −1.013 | −0.946 | −0.911 | −0.740 | −0.691 | −0.553 | −0.056 |
| (−0.25, 0.125, 0.5) | −0.874 | −0.784 | −0.732 | −0.675 | −0.615 | −0.495 | −0.056 |
| (0.5, 0.125, 0) | −0.994 | −0.933 | −0.875 | −0.669 | −0.655 | −0.572 | 0.058 |
| (0.5, 0.125, 0.25) | −0.977 | −0.930 | −0.866 | −0.697 | −0.630 | −0.586 | 0.058 |
| (0.25, 0.375, 0.25) | −1.007 | −0.943 | −0.874 | −0.790 | −0.675 | −0.562 | −0.058 |
| (−0.125, −0.375, 0.25) | −0.933 | −0.848 | −0.752 | −0.637 | −0.568 | −0.459 | 0.058 |
| (0.25, 0.375, 0.5) | −1.010 | −0.941 | −0.885 | −0.747 | −0.691 | −0.568 | −0.058 |
| (0.188, 0.125, 0) | −0.876 | −0.820 | −0.755 | −0.684 | −0.587 | −0.475 | 0.059 |
| (0.5, −0.125, 0.25) | −0.975 | −0.901 | −0.844 | −0.710 | −0.638 | −0.572 | 0.059 |
| (0.5, 0.125, 0.5) | −0.961 | −0.892 | −0.829 | −0.734 | −0.624 | −0.585 | 0.059 |
| (0.125, 0.375, 0) | −0.934 | −0.843 | −0.771 | −0.636 | −0.555 | −0.458 | 0.061 |
| (0.125, 0.375, 0.5) | −0.929 | −0.875 | −0.746 | −0.648 | −0.560 | −0.463 | 0.061 |
| (0.188, 0.125, 0.25) | −0.892 | −0.813 | −0.748 | −0.681 | −0.579 | −0.474 | 0.062 |
| (0.125, 0.375, 0.25) | −0.936 | −0.873 | −0.759 | −0.644 | −0.549 | −0.462 | 0.063 |
| (−0.188, −0.125, 0.25) | −0.902 | −0.797 | −0.721 | −0.693 | −0.585 | −0.488 | 0.063 |
| (0.375, 0.125, 0) | −0.954 | −0.921 | −0.827 | −0.726 | −0.676 | −0.540 | 0.064 |
| (0.375, 0.125, 0.25) | −0.970 | −0.911 | −0.869 | −0.745 | −0.644 | −0.547 | 0.064 |
| (−0.375, −0.125, 0.25) | −0.966 | −0.924 | −0.813 | −0.730 | −0.681 | −0.542 | 0.064 |
| (0.375, 0.125, 0.5) | −0.985 | −0.914 | −0.856 | −0.747 | −0.647 | −0.549 | 0.064 |
| (0.188, 0.125, 0.5) | −0.901 | −0.796 | −0.726 | −0.683 | −0.577 | −0.489 | 0.065 |
| (0.438, 0.125, 0) | −0.966 | −0.946 | −0.855 | −0.696 | −0.666 | −0.557 | 0.069 |
| (0.438, 0.125, 0.25) | −0.982 | −0.941 | −0.865 | −0.723 | −0.640 | −0.569 | 0.069 |
| (−0.438, −0.125, 0.25) | −0.963 | −0.920 | −0.828 | −0.718 | −0.665 | −0.556 | 0.069 |
| (0.438, 0.125, 0.5) | −0.977 | −0.902 | −0.843 | −0.743 | −0.641 | −0.568 | 0.069 |
| (0.375, 0, 0.25) | −0.905 | −0.870 | −0.799 | −0.689 | −0.604 | −0.528 | 0.071 |
| (0.375, 0, 0.5) | −0.913 | −0.900 | −0.838 | −0.647 | −0.601 | −0.538 | 0.071 |
| (0.375, 0, 0) | −0.900 | −0.871 | −0.790 | −0.712 | −0.597 | −0.527 | 0.072 |
| (−0.375, 0, 0.25) | −0.920 | −0.891 | −0.836 | −0.669 | −0.588 | −0.538 | 0.072 |
| (0.5, −0.25, 0.25) | −1.003 | −0.972 | −0.924 | −0.756 | −0.685 | −0.670 | −0.075 |
| (0.5, 0.25, 0.5) | −1.007 | −0.962 | −0.895 | −0.740 | −0.716 | −0.672 | −0.076 |
| (0.5, 0.25, 0) | −1.029 | −0.971 | −0.904 | −0.768 | −0.683 | −0.673 | −0.078 |
| (0.125, 0.25, 0) | −0.910 | −0.819 | −0.752 | −0.637 | −0.546 | −0.450 | 0.079 |
| (0.5, 0.25, 0.25) | −1.027 | −0.954 | −0.887 | −0.757 | −0.705 | −0.680 | −0.079 |
| (−0.188, 0.375, 0.5) | −0.942 | −0.877 | −0.785 | −0.691 | −0.628 | −0.510 | −0.079 |
| (0.188, −0.375, 0.25) | −0.951 | −0.854 | −0.786 | −0.702 | −0.627 | −0.516 | −0.080 |
| (0.188, −0.25, 0.25) | −0.890 | −0.808 | −0.726 | −0.688 | −0.630 | −0.482 | −0.080 |

For the density VASP printed:

```
       N       E                     dE             d eps       ncg     rms          rms(c)
DAV:   1    -0.585241577911E+03   -0.58524E+03   -0.77961E+00 11960   0.418E+01    0.196E+01
DAV:   2    -0.596507047410E+03   -0.11265E+02   -0.13938E+02 12280   0.690E+01    0.666E+01
DAV:   3    -0.592705900780E+03    0.38011E+01   -0.13354E+01 12670   0.157E+01    0.368E+01
DAV:   4    -0.584432198694E+03    0.82737E+01   -0.97016E+00 12970   0.225E+01    0.127E+01
DAV:   5    -0.582299858393E+03    0.21323E+01   -0.11208E+01 13810   0.251E+01    0.567E+00
DAV:   6    -0.582492050672E+03   -0.19219E+00   -0.21249E+00 12270   0.658E+00    0.527E+00
DAV:   7    -0.582462506921E+03    0.29544E-01   -0.50562E-01 11540   0.635E+00    0.274E+00
DAV:   8    -0.582468484389E+03   -0.59775E-02   -0.10513E-01 13770   0.296E+00    0.181E+00
DAV:   9    -0.582465278216E+03    0.32062E-02   -0.30470E-02 11840   0.136E+00    0.103E+00
DAV:  10    -0.582465365520E+03   -0.87304E-04   -0.88456E-03 12050   0.856E-01    0.664E-01
DAV:  11    -0.582464890442E+03    0.47508E-03   -0.39473E-03 11150   0.537E-01    0.525E-01
DAV:  12    -0.582465179152E+03   -0.28871E-03   -0.15557E-03 10090   0.352E-01    0.293E-01
DAV:  13    -0.582464900074E+03    0.27908E-03   -0.16956E-03  8150   0.464E-01    0.217E-01
DAV:  14    -0.582464926928E+03   -0.26853E-04   -0.23130E-04  7480   0.638E-02    0.178E-01
DAV:  15    -0.582464925135E+03    0.17928E-05   -0.23465E-05  4800   0.426E-02
   1 F= -.58246493E+03 E0= -.58245122E+03  d E =-.274059E-01
```

### The Fermi surface

Counting the electrons on the fine mesh at 300 K puts the Fermi level +8 meV from VASP's. The sheets are:

| Band | Share of the zone filled | States per eV and cell | Speed (10⁶ m/s) | Width (eV) |
| --- | --- | --- | --- | --- |
| 102 | 0.500 | 5.68 | 0.14 | 0.47 |

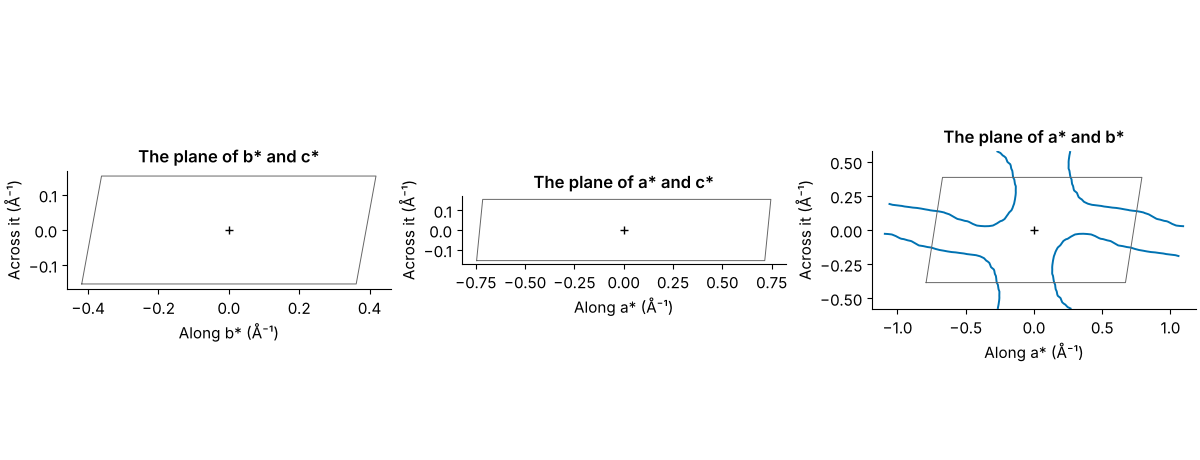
The Fermi surface of SrCuHg3Au2I12 (S455), cut by three planes through Γ, which the cross marks. The grey outline is one cell of the reciprocal lattice, whose a*, b* and c* lie along the Cartesian directions (0.99, 0.14, 0.10), (0.00, 0.98, 0.18) and (0.00, 0.00, 1.00). No sheet crosses a plane that is empty.

### Conduction

With one time τ between collisions, σ/τ = e² ∑ vv (−∂f/∂E) over a unit volume. At 300 K, in 10¹⁹ S/(m s), it is:

```
    0.915     0.144    -0.001
    0.144     1.649     0.000
   -0.001     0.000     0.003
```

Each principal value gives a plasma energy ħ√(σ/τε₀). With one free path λ instead, σ/λ is the same sum with each term over its speed. In 10¹⁴ S/m² it is:

```
    0.621     0.100    -0.001
    0.100     1.065     0.000
   -0.001     0.000     0.003
```

1 band crosses the Fermi level, with 0.30 states per eV and atom and a root mean square speed of 0.14×10⁶ m/s. The unscreened plasma energies along the principal axes are 0.041, 0.66 and 0.91 eV. The product of the resistivity and the free path is 180×10⁻¹⁶ Ω m², the inverse of the mean σ/λ, which is for grains side by side.

| T (K) | Fermi level (meV) | States per eV and atom | σ/τ (S/(m s)) | σ/τ on the coarser mesh | S (μV/K) | S on the coarser mesh |
| --- | --- | --- | --- | --- | --- | --- |
| 300 | +8 | 0.299 | 8.56×10¹⁸ | 8.60×10¹⁸ | +12.4 | +11.1 |
| 600 | +1 | 0.262 | 7.46×10¹⁸ | 7.47×10¹⁸ | +17.9 | +16.6 |
| 900 | −1 | 0.230 | 6.34×10¹⁸ | 6.33×10¹⁸ | +21.1 | +19.7 |

### Limits

The cell has an odd number of electrons, so without spin polarisation it must come out as a metal. A doubled cell or magnetic order may open a gap, and this calculation tried neither. No band at the Fermi level is wider than 0.47 eV and its electrons are slow, so their repulsion or a distortion may localise them. The crystal conducts over twenty times worse along (0.00, 0.00, 1.00) than across it, so band transport hardly applies that way. Spin–orbit coupling, which is strong on Au and Hg, may split bands and reshape the sheets. A mesh twice as coarse, on the same density, changes the mean σ/τ by under 1%, and a Fourier series smooths the places where bands cross. Spin–orbit coupling is left out. The time between collisions wasn't calculated, since that needs the coupling to phonons, so no resistivity is predicted. One time for all carriers often gives a metal's Seebeck coefficient the wrong sign.

## Molecular dynamics of SrCuHg3Au2I12, polymorph S455

Classical molecular dynamics in a learned interatomic potential, by velocity Verlet with stochastic rescaling of the velocities and of the cell, which sample the constant-temperature, constant-pressure ensemble. It asks whether the structure survives heat, where it melts, and how its atoms move. The nuclei are classical, which overstates the heat capacity and the expansion of light or stiffly bound atoms near room temperature, and understates their motion. The potential has no explicit electrons. The runs last tens of picoseconds in small boxes, so surviving them shows that nothing happens quickly, and says nothing of slow decomposition.

### The box

Relaxed again in the learned potential, the cell has 19 atoms, with a = 4.315, b = 8.217 and c = 20.038 Å, α = 99.8°, β = 93.6° and γ = 98.2°. Its volume is 36.333 Å³ per atom, 4.1% less than in r²SCAN+rVV10. This is the smallest cell with its shortest edges, and all directions below refer to it.

| Atom | Element | x | y | z |
| --- | --- | --- | --- | --- |
| 1 | Cu | 0.6200 | 0.6465 | 0.1516 |
| 2 | Sr | 0.0174 | 0.5336 | 0.9958 |
| 3 | I | 0.2161 | 0.8651 | 0.5405 |
| 4 | I | 0.7675 | 0.0429 | 0.4048 |
| 5 | I | 0.6064 | 0.8464 | 0.0633 |
| 6 | I | 0.9360 | 0.1134 | 0.9121 |
| 7 | I | 0.4847 | 0.5668 | 0.8777 |
| 8 | I | 0.5023 | 0.3480 | 0.0814 |
| 9 | I | 0.9854 | 0.7294 | 0.7309 |
| 10 | I | 0.9761 | 0.2003 | 0.2283 |
| 11 | I | 0.3143 | 0.3778 | 0.5700 |
| 12 | I | 0.5768 | 0.5234 | 0.3781 |
| 13 | I | 0.6716 | 0.2022 | 0.7156 |
| 14 | I | 0.1355 | 0.6812 | 0.2328 |
| 15 | Au | 0.2864 | 0.0982 | 0.3286 |
| 16 | Au | 0.5204 | 0.9466 | 0.2150 |
| 17 | Hg | 0.5561 | 0.7833 | 0.6409 |
| 18 | Hg | 0.2839 | 0.1973 | 0.8140 |
| 19 | Hg | 0.9790 | 0.4742 | 0.4742 |

It was repeated 4×3×1 times, which gives 228 atoms and a box 17.0 Å wide at its narrowest. The time step was 3 fs, set by the lightest atom.

### Heating until it flows

Three independent runs began at 100 K and were heated at 20 K/ps at zero pressure, with the cell free to change size and shape. The first run's table has every element. Each row is a mean over 2 ps. An element's order is the projection of its 20 strongest Bragg amplitudes on those of the crystal at rest, Re Σ F(hkl) F₀(hkl)* / Σ |F₀(hkl)|². Vibration lowers it gently, and melting takes it to 0. Its move is the mean squared shift, in Å², of its atoms' mean positions since two rows before. The order counts as lost from where its mean over the atoms stays under 0.25, which sliding layers or turning groups can bring about too. The box flows from where every element's move stays over 1.5 Å².

| T (K) | Enthalpy (meV/atom) | V (Å³/atom) | Cu order | Sr order | I order | Au order | Hg order | Mean order | Cu move | Sr move | I move | Au move | Hg move |
| --- | --- | --- | --- | --- | --- | --- | --- | --- | --- | --- | --- | --- | --- |
| 120 | 0.0 | 36.678 | 0.99 | 0.99 | 0.96 | 0.98 | 0.96 | 0.96 | 0.00 | 0.00 | 0.00 | 0.00 | 0.00 |
| 160 | 9.4 | 36.769 | 0.99 | 0.99 | 0.95 | 0.97 | 0.96 | 0.96 | 0.01 | 0.01 | 0.01 | 0.01 | 0.03 |
| 199 | 20.6 | 37.102 | 0.98 | 0.98 | 0.92 | 0.96 | 0.93 | 0.93 | 0.01 | 0.01 | 0.01 | 0.03 | 0.02 |
| 239 | 32.0 | 37.412 | 0.97 | 0.98 | 0.92 | 0.95 | 0.92 | 0.93 | 0.01 | 0.01 | 0.01 | 0.02 | 0.03 |
| 279 | 45.2 | 37.649 | 0.97 | 0.96 | 0.89 | 0.94 | 0.90 | 0.90 | 0.03 | 0.05 | 0.04 | 0.08 | 0.06 |
| 319 | 53.3 | 37.578 | 0.97 | 0.97 | 0.89 | 0.93 | 0.89 | 0.90 | 0.03 | 0.03 | 0.03 | 0.09 | 0.06 |
| 358 | 66.6 | 37.302 | 0.97 | 0.96 | 0.88 | 0.93 | 0.86 | 0.89 | 0.03 | 0.07 | 0.05 | 0.06 | 0.07 |
| 398 | 73.3 | 37.669 | 0.97 | 0.97 | 0.86 | 0.93 | 0.85 | 0.88 | 0.02 | 0.02 | 0.02 | 0.05 | 0.07 |
| 438 | 85.5 | 38.147 | 0.95 | 0.96 | 0.84 | 0.93 | 0.84 | 0.86 | 0.05 | 0.05 | 0.05 | 0.07 | 0.08 |
| 478 | 96.3 | 38.130 | 0.94 | 0.95 | 0.83 | 0.89 | 0.82 | 0.84 | 0.03 | 0.04 | 0.04 | 0.15 | 0.08 |
| 518 | 112.8 | 38.129 | 0.92 | 0.93 | 0.80 | 0.78 | 0.82 | 0.82 | 0.13 | 0.10 | 0.10 | 0.62 | 0.18 |
| 557 | 127.1 | 38.591 | 0.91 | 0.92 | 0.79 | 0.78 | 0.79 | 0.80 | 0.08 | 0.11 | 0.05 | 0.44 | 0.17 |
| 597 | 139.4 | 38.856 | 0.89 | 0.93 | 0.74 | 0.69 | 0.78 | 0.76 | 0.14 | 0.13 | 0.09 | 0.62 | 0.19 |
| 637 | 150.9 | 38.777 | 0.86 | 0.91 | 0.78 | 0.68 | 0.77 | 0.78 | 0.30 | 0.33 | 0.11 | 1.16 | 0.23 |
| 677 | 165.5 | 38.948 | 0.83 | 0.88 | 0.69 | 0.63 | 0.68 | 0.70 | 0.44 | 0.15 | 0.16 | 1.26 | 0.45 |
| 716 | 170.4 | 39.250 | 0.75 | 0.88 | 0.68 | 0.59 | 0.71 | 0.69 | 0.42 | 0.22 | 0.17 | 0.71 | 0.46 |
| 756 | 189.0 | 40.476 | 0.65 | 0.90 | 0.64 | 0.48 | 0.71 | 0.65 | 1.49 | 0.28 | 0.38 | 1.21 | 0.84 |
| 796 | 212.3 | 40.617 | 0.50 | 0.85 | 0.57 | 0.39 | 0.60 | 0.57 | 3.45 | 0.32 | 0.28 | 2.31 | 0.65 |
| 836 | 240.1 | 42.094 | 0.37 | 0.66 | 0.36 | 0.19 | 0.39 | 0.36 | 4.03 | 1.52 | 1.29 | 3.32 | 1.69 |
| 876 | 253.0 | 43.034 | 0.29 | 0.52 | 0.28 | 0.17 | 0.28 | 0.28 | 5.45 | 3.06 | 1.61 | 6.38 | 4.13 |
| 915 | 258.9 | 43.254 | 0.22 | 0.31 | 0.23 | 0.18 | 0.18 | 0.22 | 6.53 | 4.44 | 1.92 | 6.01 | 4.75 |
| 955 | 286.1 | 43.947 | 0.15 | 0.27 | 0.13 | 0.15 | 0.08 | 0.13 | 6.44 | 3.21 | 2.25 | 5.99 | 4.01 |
| 995 | 296.7 | 45.567 | 0.11 | 0.14 | 0.04 | 0.13 | 0.04 | 0.06 | 13.65 | 7.34 | 4.21 | 6.60 | 5.15 |
| 1035 | 319.1 | 46.650 | 0.08 | 0.11 | 0.02 | 0.13 | 0.00 | 0.03 | 14.31 | 5.00 | 5.30 | 5.72 | 6.17 |
| 1074 | 337.8 | 48.127 | 0.22 | 0.07 | 0.01 | 0.07 | 0.06 | 0.04 | 15.33 | 6.19 | 9.02 | 9.12 | 9.23 |
| 1114 | 345.2 | 48.274 | 0.15 | 0.03 | 0.01 | -0.02 | 0.03 | 0.02 | 12.02 | 7.85 | 10.41 | 11.37 | 9.13 |
| 1154 | 343.5 | 48.650 | 0.04 | 0.01 | 0.01 | 0.02 | 0.00 | 0.01 | 12.18 | 7.18 | 9.36 | 9.64 | 11.41 |

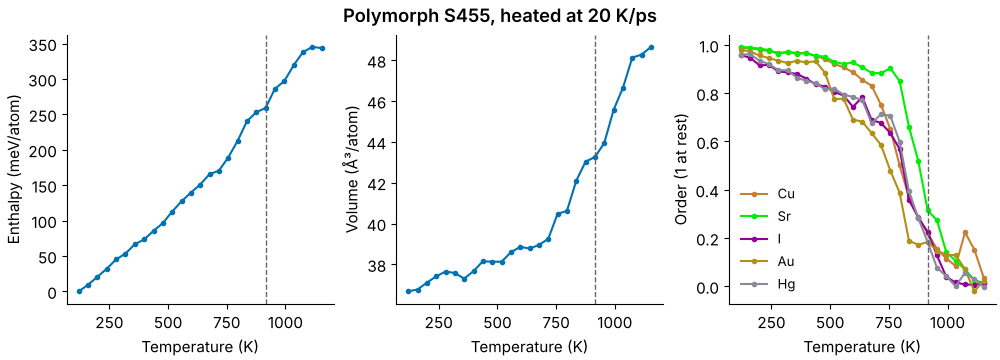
The enthalpy (from the first point), volume and each element's order as polymorph S455 is heated at 20 K/ps in the learned potential. The dashed line, at 915 K, is where the order's mean over the atoms falls under 0.25 for good.

Heated at 20 K/ps, the crystal lost its order at about 915 K, and all its atoms flowed from about 876 K. A perfect crystal with no surface superheats at this rate, so it would melt below where it flowed.

Another run, with the order's mean over the atoms, and the least move among the elements:

| T (K) | Enthalpy (meV/atom) | V (Å³/atom) | Mean order | Move |
| --- | --- | --- | --- | --- |
| 120 | 0.0 | 36.730 | 0.97 | 0.00 |
| 160 | 10.5 | 36.814 | 0.96 | 0.01 |
| 199 | 20.1 | 37.041 | 0.95 | 0.01 |
| 239 | 33.7 | 37.127 | 0.93 | 0.01 |
| 279 | 42.2 | 37.424 | 0.92 | 0.01 |
| 319 | 54.3 | 37.568 | 0.90 | 0.02 |
| 358 | 66.2 | 37.139 | 0.88 | 0.02 |
| 398 | 74.6 | 37.711 | 0.86 | 0.03 |
| 438 | 86.8 | 37.866 | 0.86 | 0.02 |
| 478 | 97.0 | 37.887 | 0.85 | 0.07 |
| 518 | 112.5 | 38.627 | 0.81 | 0.06 |
| 557 | 130.3 | 38.741 | 0.77 | 0.12 |
| 597 | 148.3 | 39.492 | 0.68 | 0.25 |
| 637 | 147.5 | 39.796 | 0.69 | 0.16 |
| 677 | 169.8 | 39.121 | 0.63 | 0.64 |
| 716 | 183.2 | 40.136 | 0.55 | 0.32 |
| 756 | 192.3 | 41.016 | 0.58 | 0.26 |
| 796 | 216.4 | 41.498 | 0.50 | 0.61 |
| 836 | 229.4 | 41.557 | 0.42 | 0.69 |
| 876 | 242.4 | 41.747 | 0.37 | 1.21 |
| 915 | 274.3 | 43.033 | 0.20 | 1.21 |
| 955 | 281.3 | 44.428 | 0.14 | 2.87 |
| 995 | 302.0 | 45.146 | 0.05 | 4.08 |
| 1035 | 314.3 | 45.338 | 0.04 | 6.73 |
| 1074 | 336.3 | 46.602 | 0.01 | 6.84 |
| 1114 | 340.6 | 47.478 | 0.01 | 9.77 |
| 1154 | 353.3 | 48.879 | 0.01 | 9.64 |

Another run, with the order's mean over the atoms, and the least move among the elements:

| T (K) | Enthalpy (meV/atom) | V (Å³/atom) | Mean order | Move |
| --- | --- | --- | --- | --- |
| 120 | 0.0 | 36.561 | 0.96 | 0.00 |
| 160 | 11.2 | 36.678 | 0.95 | 0.01 |
| 199 | 20.9 | 36.990 | 0.94 | 0.01 |
| 239 | 30.0 | 37.327 | 0.93 | 0.01 |
| 279 | 40.2 | 37.666 | 0.92 | 0.01 |
| 319 | 52.3 | 37.844 | 0.90 | 0.02 |
| 358 | 63.2 | 37.840 | 0.88 | 0.01 |
| 398 | 72.8 | 37.776 | 0.88 | 0.02 |
| 438 | 87.6 | 38.164 | 0.87 | 0.02 |
| 478 | 99.5 | 38.668 | 0.83 | 0.03 |
| 518 | 107.9 | 38.743 | 0.82 | 0.06 |
| 557 | 125.4 | 38.757 | 0.82 | 0.07 |
| 597 | 130.0 | 38.480 | 0.82 | 0.06 |
| 637 | 151.6 | 38.950 | 0.77 | 0.07 |
| 677 | 160.8 | 39.449 | 0.74 | 0.07 |
| 716 | 173.2 | 40.236 | 0.67 | 0.24 |
| 756 | 187.0 | 40.549 | 0.59 | 0.40 |
| 796 | 216.0 | 41.307 | 0.46 | 0.65 |
| 836 | 242.1 | 41.883 | 0.32 | 1.54 |
| 876 | 244.5 | 42.493 | 0.24 | 1.46 |
| 915 | 264.1 | 42.118 | 0.15 | 1.61 |
| 955 | 275.3 | 41.949 | 0.21 | 1.71 |
| 995 | 282.2 | 43.211 | 0.15 | 2.47 |
| 1035 | 309.1 | 45.056 | 0.08 | 3.27 |
| 1074 | 321.4 | 45.716 | 0.03 | 2.61 |
| 1114 | 342.0 | 46.205 | 0.02 | 3.61 |
| 1154 | 352.0 | 47.063 | 0.01 | 7.30 |
| 1194 | 362.4 | 48.683 | 0.01 | 8.29 |
| 1234 | 385.6 | 50.000 | 0.02 | 9.38 |

Read in the same way, the runs give:

| Run | Order lost (K) | Flows (K) |
| --- | --- | --- |
| 1 | 915 | 876 |
| 2 | 915 | 955 |
| 3 | 876 | 915 |

Over 3 independent heating runs the order was lost at 902 ± 20 K. That error is the runs' scatter, and leaves out the potential's own. It is the standard error of the mean, or half the step between rows if that is larger.

### The crystal beside its own melt

A second copy of the box was melted, and cooled to 680 K. That melt and the crystal were each followed there for 8 ps at zero pressure. The enthalpy is from the crystal at rest. Errors are from five blocks, and are doubled, since blocks so short are correlated.

|  | Enthalpy (meV/atom) | V (Å³/atom) |
| --- | --- | --- |
| Crystal | 210.3 ± 6.1 | 40.493 ± 0.127 |
| Melt | 257.9 ± 4.3 | 46.146 ± 0.635 |

So the heat of melting at that temperature is 257.9 − 210.3 = 48 ± 7 meV per atom, and the volume changes by 46.146/40.493 − 1 = 14%. A melt that is thick at that temperature may not have had time to settle, which those errors leave out.

A surface takes away the barrier to melting, so such a melt was stacked on a slab of the crystal 34.2 Å thick, cut across the a axis where that leaves the least dipole. That gave 684 atoms, 55.4 Å long, with two interfaces of 519 Å². Copies settled for 4 ps at each temperature and then ran for 40 ps at zero pressure. Melting takes up heat and freezing gives it out, so the enthalpy shows which side grows. The table has it in meV per atom, from the mean of each run's first three values.

| Time (ps) | 350 K | 420 K | 490 K | 560 K | 630 K | 700 K | 770 K | 840 K | 910 K |
| --- | --- | --- | --- | --- | --- | --- | --- | --- | --- |
| 1 | 1.2 | 1.1 | 1.0 | -0.9 | -1.4 | 3.1 | -3.3 | -2.2 | -1.2 |
| 3 | 0.3 | 1.2 | -1.9 | 0.3 | 4.4 | 0.6 | -1.6 | -2.2 | 2.8 |
| 5 | -1.5 | -2.3 | 0.9 | 0.5 | -3.1 | -3.7 | 5.0 | 4.3 | -1.6 |
| 7 | -3.8 | -1.0 | -0.4 | -3.1 | 0.7 | 1.3 | 2.6 | 7.8 | 1.4 |
| 9 | -1.1 | 1.4 | -1.2 | 1.3 | -0.3 | -1.0 | 3.2 | 10.7 | 6.0 |
| 11 | -2.6 | -1.6 | -6.6 | -0.9 | 1.0 | 1.8 | 1.6 | 7.9 | 9.1 |
| 13 | -5.4 | -4.2 | -4.2 | -4.9 | 1.6 | 5.6 | 4.5 | 19.0 | 7.8 |
| 15 | -7.6 | -2.5 | -6.4 | 1.5 | 1.0 | 3.5 | 1.8 | 13.8 | 4.6 |
| 17 | -5.8 | 0.7 | -3.8 | 1.1 | 0.3 | 1.0 | -1.7 | 7.1 | 6.9 |
| 19 | -5.5 | 0.7 | -1.8 | 0.0 | 4.1 | 7.0 | 3.2 | 13.7 | 8.2 |
| 21 | -5.9 | -1.3 | 0.3 | 1.6 | 3.4 | 10.1 | 6.5 | 12.7 | 14.2 |
| 23 | -8.0 | -4.2 | -6.1 | 1.0 | 3.3 | 6.8 | 2.2 | 13.7 | 18.6 |
| 25 | -9.2 | -4.6 | -3.7 | 1.8 | 8.3 | 13.2 | 0.7 | 15.2 | 17.4 |
| 27 | -7.3 | -4.7 | -0.2 | 2.6 | 7.8 | 10.1 | 0.5 | 12.0 | 28.1 |
| 29 | -8.1 | -3.2 | -4.1 | 7.2 | 10.5 | 10.7 | 2.4 | 12.3 | 13.7 |
| 31 | -7.8 | -2.9 | -3.6 | 3.3 | 6.9 | 12.2 | 3.6 | 11.9 | 16.2 |
| 33 | -6.6 | -2.8 | -7.0 | 3.1 | 7.4 | 9.5 | 6.0 | 8.3 | 14.9 |
| 35 | -8.7 | -4.2 | -7.5 | 1.9 | 8.5 | 8.8 | 13.3 | 14.9 | 18.9 |
| 37 | -7.4 | -5.1 | -5.1 | 3.4 | 10.7 | 12.3 | 8.1 | 16.4 | 17.8 |
| 39 | -8.1 | -2.0 | -3.1 | 4.0 | 7.5 | 14.8 | 11.7 | 16.5 | 16.1 |

The mean of the last three values, over the heat of melting of 48 meV per atom, is the run's rise, which is about the share of the box that melted between those times. It misses what melted sooner, so it can be small in a hot run whose slab has gone. Its error is from the scatter between successive values, taken 1.6 times since they are correlated. The table also gives the share of each element's atoms in the slab that ended within 1.5 Å of where they began, and the share of the melt's atoms within 0.7 Å of the crystal's lattice, carried on beyond its faces, at the start and at the end. A run melts if its rise is over 6% and over twice its error. If instead no element kept 30% of its places, its slab counts as gone, by melting while it settled, provided that a colder run melted. Otherwise it has only left its places, as sliding would do too. It grows if half the melt ends on the lattice, or if the enthalpy fell by 6% and the share on the lattice rose by 10 points, since a cold melt also gives out heat by relaxing.

| T (K) | Rise (%) | Cu kept (%) | Sr kept (%) | I kept (%) | Au kept (%) | Hg kept (%) | Melt on the lattice (%) | Verdict |
| --- | --- | --- | --- | --- | --- | --- | --- | --- |
| 350 | -17 ± 3 | 88 | 96 | 93 | 77 | 92 | 3 to 3 | steady |
| 420 | -8 ± 4 | 62 | 62 | 89 | 60 | 69 | 4 to 3 | steady |
| 490 | -11 ± 6 | 42 | 75 | 78 | 58 | 65 | 3 to 0 | steady |
| 560 | 6 ± 5 | 17 | 50 | 69 | 44 | 40 | 3 to 1 | steady |
| 630 | 19 ± 6 | 17 | 12 | 38 | 19 | 14 | 2 to 1 | melts |
| 700 | 25 ± 7 | 8 | 12 | 7 | 10 | 1 | 3 to 2 | melts |
| 770 | 23 ± 7 | 0 | 4 | 4 | 4 | 3 | 0 to 0 | melts |
| 840 | 34 ± 9 | 0 | 0 | 2 | 0 | 1 | 2 to 1 | melts |
| 910 | 37 ± 10 | 0 | 4 | 1 | 0 | 1 | 2 to 1 | melts |

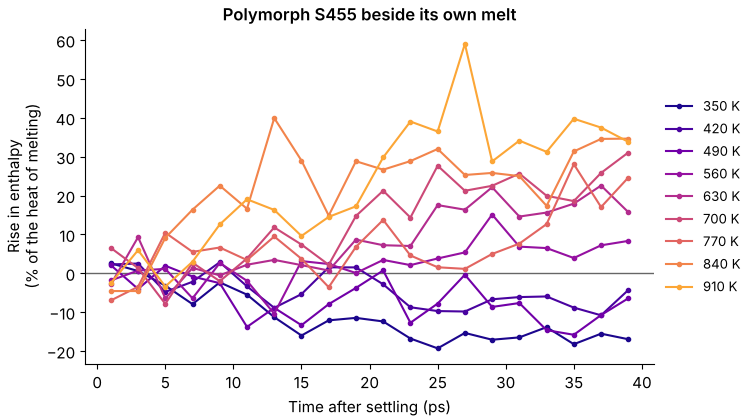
The enthalpy of a box of polymorph S455 and its melt against time, at 9 temperatures, from each run's start and as a share of the heat of melting. A rising line is melting, and a falling one is growth or a relaxing melt. A level line is a slab that neither melts nor grows, or one that has already gone.

Beside its own melt it melted from 630 K, and at 560 K did not clearly melt in 40 ps. It was never seen to grow, so the melting point may be well below 630 K, and below runs in which the slab stood. A complex crystal grows far more slowly than it melts, and a slab this thin can melt a little below the bulk. This is melting to a liquid of the same composition, and a real sample may first split into other compounds, which takes longer than any of these runs.

### Runs at fixed temperatures

Independent runs began from the crystal at rest. Each settled for 10 ps and was measured for 20 ps at zero pressure, and then ran for 20 ps in its mean cell with a weak thermostat, so that the vibrations are undisturbed. The temperatures were chosen from the runs above. The enthalpy is measured from the crystal at rest, and errors are from five blocks.

| T set (K) | T found (K) | Enthalpy (meV/atom) | V (Å³/atom) | a (Å) | b (Å) | c (Å) | α (°) | β (°) | γ (°) |
| --- | --- | --- | --- | --- | --- | --- | --- | --- | --- |
| 300 | 291 | 77.8 ± 1.0 | 37.767 ± 0.078 | 4.353 ± 0.002 | 8.344 ± 0.006 | 20.398 ± 0.033 | 99.72 ± 0.23 | 94.13 ± 0.16 | 98.96 ± 0.18 |
| 350 | 348 | 93.8 ± 0.4 | 37.945 ± 0.171 | 4.348 ± 0.007 | 8.373 ± 0.013 | 20.352 ± 0.055 | 99.43 ± 0.11 | 94.06 ± 0.17 | 97.71 ± 0.27 |
| 400 | 390 | 105.3 ± 1.4 | 37.910 ± 0.071 | 4.354 ± 0.007 | 8.309 ± 0.003 | 20.453 ± 0.032 | 98.90 ± 0.21 | 94.36 ± 0.27 | 97.98 ± 0.16 |
| 475 | 462 | 130.6 ± 1.7 | 38.461 ± 0.089 | 4.362 ± 0.004 | 8.407 ± 0.018 | 20.531 ± 0.042 | 98.44 ± 0.24 | 94.73 ± 0.25 | 99.14 ± 0.52 |
| 525 | 529 | 153.3 ± 1.4 | 39.044 ± 0.083 | 4.349 ± 0.017 | 8.432 ± 0.011 | 20.822 ± 0.118 | 98.10 ± 0.35 | 94.46 ± 0.39 | 99.28 ± 0.17 |

A run that is still changing shows a drift. These are successive tenths of each measured stretch, as the enthalpy in meV per atom and V in Å³ per atom.

| Tenth | 300 K | 350 K | 400 K | 475 K | 525 K |
| --- | --- | --- | --- | --- | --- |
| 1 | 80.6, 37.839 | 93.0, 37.809 | 105.9, 37.931 | 129.1, 38.454 | 149.8, 39.041 |
| 2 | 76.6, 37.437 | 94.8, 37.818 | 108.1, 37.954 | 131.9, 38.504 | 151.6, 38.933 |
| 3 | 73.4, 37.571 | 92.5, 37.496 | 111.7, 38.023 | 135.4, 38.704 | 152.1, 38.993 |
| 4 | 74.6, 37.588 | 92.5, 37.758 | 106.4, 38.174 | 135.4, 38.808 | 152.1, 38.951 |
| 5 | 79.6, 37.871 | 90.6, 37.668 | 101.5, 37.705 | 128.3, 38.253 | 152.2, 38.910 |
| 6 | 76.1, 37.590 | 98.0, 37.783 | 103.2, 38.037 | 124.5, 38.266 | 148.1, 38.849 |
| 7 | 77.3, 37.891 | 93.1, 37.758 | 111.7, 38.059 | 125.5, 38.451 | 156.0, 38.832 |
| 8 | 79.3, 38.100 | 94.4, 38.180 | 101.7, 37.884 | 129.0, 38.134 | 158.5, 39.214 |
| 9 | 79.2, 37.777 | 92.8, 38.580 | 104.4, 37.811 | 133.4, 38.350 | 156.7, 39.151 |
| 10 | 81.1, 38.008 | 96.3, 38.598 | 98.9, 37.524 | 133.7, 38.682 | 155.6, 39.571 |

Straight lines were put through the runs at 300, 350 and 400 K. They take the two coldest runs, and further ones for as long as the framework stands, no element diffuses and the relaxed frame stays within 3 meV per atom of the coldest's (below). A line's slope is Σ (T − T̄) y / Σ (T − T̄)², where T is the temperature found and Σ (T − T̄)² = 4938 K². With y = ln V, the volume's expansion is 0.201/4938 = 41 ± 29 × 10⁻⁶/K. The same for a, b and c gives 2 ± 16, -37 ± 68 and 24 ± 44 × 10⁻⁶/K. With y the enthalpy in meV, the heat capacity is 1376/4938 = 0.2786 meV/K per atom, or 3.23 ± 0.20 k. The errors are from the blocks' errors, or from the points' scatter about the line where that is larger. These are means over that range with classical nuclei, and a classical harmonic crystal has exactly 3 k.

### Whether it survives

The last frame of each run was relaxed at 0 K, cell and all. A crystal that only vibrated returns to its starting energy, one that gathered defects ends above it, and an end below it is a lower structure or distortion that this box can hold. The framework counts as standing if the order's mean over the atoms is over 0.2 and some element's is over 0.3.

| T (K) | Cu order | Sr order | I order | Au order | Hg order | Mean order | Relaxed energy (meV/atom) | Relaxed V (Å³/atom) | Atoms off their sites |
| --- | --- | --- | --- | --- | --- | --- | --- | --- | --- |
| 300 | 0.97 | 0.97 | 0.90 | 0.93 | 0.89 | 0.91 | 0.0 | 36.352 | 0 |
| 350 | 0.96 | 0.97 | 0.87 | 0.91 | 0.87 | 0.88 | 0.0 | 36.374 | 0 |
| 400 | 0.95 | 0.96 | 0.87 | 0.91 | 0.86 | 0.88 | 0.0 | 36.350 | 0 |
| 475 | 0.80 | 0.88 | 0.75 | 0.55 | 0.76 | 0.74 | 7.4 | 36.882 | 2 Cu, 9 I, 13 Au, 1 Hg |
| 525 | 0.42 | 0.74 | 0.61 | 0.31 | 0.46 | 0.55 | 16.1 | 37.636 | 8 Cu, 3 Sr, 43 I, 17 Au, 23 Hg |

The framework stood for 50 ps at 300, 350, 400, 475 and 525 K. Relaxed at 0 K, the last frame from 300, 350 and 400 K returned to the starting structure. That from 525 K ended 16.1 meV per atom above the starting structure, with 94 atoms more than 0.7 Å from any starting site of their element, and 475 K gave a higher state too. Most Cu atoms were at some time over 1 Å from their first site at 475 and 525 K, though no D was resolved. Wide swings, groups that turn or tilt, and a few hops can each do that. Most Sr atoms were at some time over 1 Å from their first site at 525 K, though no D was resolved. Wide swings, groups that turn or tilt, and a few hops can each do that. Most I atoms were at some time over 1 Å from their first site at 525 K, though no D was resolved. Wide swings, groups that turn or tilt, and a few hops can each do that. Au diffused through the standing framework at 525 K, with D = 3.4 × 10⁻⁶ cm²/s at 525 K. Most Au atoms were at some time over 1 Å from their first site at 475 K, though no D was resolved. Wide swings, groups that turn or tilt, and a few hops can each do that. Most Hg atoms were at some time over 1 Å from their first site at 475 and 525 K, though no D was resolved. Wide swings, groups that turn or tilt, and a few hops can each do that.

### Thermal motion

The atoms' paths were followed over the last 40 ps of each run.

The mean squared displacement of Cu, in Å²:

| Time (ps) | 300 K | 350 K | 400 K | 475 K | 525 K |
| --- | --- | --- | --- | --- | --- |
| 0.05 | 0.028 | 0.032 | 0.036 | 0.043 | 0.051 |
| 0.10 | 0.083 | 0.096 | 0.109 | 0.131 | 0.158 |
| 0.15 | 0.131 | 0.150 | 0.172 | 0.219 | 0.272 |
| 0.26 | 0.214 | 0.246 | 0.287 | 0.391 | 0.517 |
| 0.46 | 0.284 | 0.328 | 0.385 | 0.629 | 0.913 |
| 0.77 | 0.252 | 0.291 | 0.337 | 0.722 | 1.194 |
| 1.33 | 0.265 | 0.296 | 0.351 | 0.819 | 1.484 |
| 2.29 | 0.251 | 0.288 | 0.340 | 0.969 | 1.954 |
| 3.98 | 0.249 | 0.285 | 0.319 | 1.204 | 2.576 |
| 6.02 | 0.267 | 0.294 | 0.337 | 1.425 | 3.204 |
| 8.01 | 0.259 | 0.284 | 0.343 | 1.427 | 3.852 |
| 10.00 | 0.246 | 0.307 | 0.345 | 1.425 | 4.645 |
| 11.98 | 0.270 | 0.267 | 0.373 | 1.483 | 5.192 |
| 13.97 | 0.264 | 0.266 | 0.325 | 1.714 | 6.056 |
| 16.01 | 0.248 | 0.277 | 0.360 | 2.159 | 6.383 |

The mean squared displacement of Sr, in Å²:

| Time (ps) | 300 K | 350 K | 400 K | 475 K | 525 K |
| --- | --- | --- | --- | --- | --- |
| 0.05 | 0.021 | 0.024 | 0.027 | 0.032 | 0.038 |
| 0.10 | 0.064 | 0.074 | 0.085 | 0.101 | 0.117 |
| 0.15 | 0.100 | 0.116 | 0.133 | 0.162 | 0.187 |
| 0.26 | 0.140 | 0.166 | 0.190 | 0.246 | 0.277 |
| 0.46 | 0.223 | 0.266 | 0.312 | 0.428 | 0.480 |
| 0.77 | 0.233 | 0.280 | 0.336 | 0.520 | 0.594 |
| 1.33 | 0.227 | 0.261 | 0.323 | 0.560 | 0.651 |
| 2.29 | 0.212 | 0.256 | 0.314 | 0.576 | 0.735 |
| 3.98 | 0.198 | 0.258 | 0.292 | 0.587 | 0.853 |
| 6.02 | 0.215 | 0.252 | 0.319 | 0.652 | 0.935 |
| 8.01 | 0.196 | 0.254 | 0.316 | 0.660 | 1.064 |
| 10.00 | 0.227 | 0.255 | 0.316 | 0.657 | 1.171 |
| 11.98 | 0.199 | 0.228 | 0.312 | 0.724 | 1.331 |
| 13.97 | 0.197 | 0.285 | 0.307 | 0.705 | 1.282 |
| 16.01 | 0.210 | 0.290 | 0.316 | 0.723 | 1.308 |

The mean squared displacement of I, in Å²:

| Time (ps) | 300 K | 350 K | 400 K | 475 K | 525 K |
| --- | --- | --- | --- | --- | --- |
| 0.05 | 0.014 | 0.017 | 0.019 | 0.023 | 0.026 |
| 0.10 | 0.048 | 0.058 | 0.064 | 0.077 | 0.088 |
| 0.15 | 0.088 | 0.105 | 0.116 | 0.141 | 0.160 |
| 0.26 | 0.159 | 0.191 | 0.210 | 0.262 | 0.302 |
| 0.46 | 0.220 | 0.269 | 0.296 | 0.392 | 0.480 |
| 0.77 | 0.230 | 0.284 | 0.313 | 0.434 | 0.571 |
| 1.33 | 0.251 | 0.303 | 0.343 | 0.476 | 0.645 |
| 2.29 | 0.220 | 0.272 | 0.313 | 0.469 | 0.682 |
| 3.98 | 0.211 | 0.265 | 0.284 | 0.455 | 0.773 |
| 6.02 | 0.223 | 0.270 | 0.312 | 0.498 | 0.780 |
| 8.01 | 0.224 | 0.273 | 0.312 | 0.498 | 0.796 |
| 10.00 | 0.238 | 0.277 | 0.309 | 0.529 | 0.829 |
| 11.98 | 0.224 | 0.256 | 0.298 | 0.538 | 0.923 |
| 13.97 | 0.223 | 0.285 | 0.293 | 0.530 | 0.932 |
| 16.01 | 0.229 | 0.282 | 0.315 | 0.576 | 0.880 |

The mean squared displacement of Au, in Å²:

| Time (ps) | 300 K | 350 K | 400 K | 475 K | 525 K |
| --- | --- | --- | --- | --- | --- |
| 0.05 | 0.010 | 0.011 | 0.012 | 0.015 | 0.017 |
| 0.10 | 0.032 | 0.038 | 0.041 | 0.050 | 0.059 |
| 0.15 | 0.061 | 0.071 | 0.078 | 0.096 | 0.114 |
| 0.26 | 0.131 | 0.154 | 0.169 | 0.212 | 0.258 |
| 0.46 | 0.264 | 0.309 | 0.335 | 0.429 | 0.544 |
| 0.77 | 0.350 | 0.400 | 0.436 | 0.601 | 0.841 |
| 1.33 | 0.356 | 0.378 | 0.431 | 0.698 | 1.065 |
| 2.29 | 0.325 | 0.332 | 0.389 | 0.821 | 1.287 |
| 3.98 | 0.333 | 0.350 | 0.406 | 1.017 | 1.738 |
| 6.02 | 0.345 | 0.330 | 0.421 | 1.254 | 2.084 |
| 8.01 | 0.330 | 0.357 | 0.444 | 1.425 | 2.517 |
| 10.00 | 0.339 | 0.347 | 0.475 | 1.677 | 2.786 |
| 11.98 | 0.320 | 0.323 | 0.444 | 1.762 | 3.212 |
| 13.97 | 0.328 | 0.342 | 0.404 | 1.897 | 3.554 |
| 16.01 | 0.328 | 0.334 | 0.456 | 2.111 | 4.288 |

The mean squared displacement of Hg, in Å²:

| Time (ps) | 300 K | 350 K | 400 K | 475 K | 525 K |
| --- | --- | --- | --- | --- | --- |
| 0.05 | 0.009 | 0.011 | 0.012 | 0.015 | 0.017 |
| 0.10 | 0.033 | 0.038 | 0.043 | 0.054 | 0.060 |
| 0.15 | 0.067 | 0.077 | 0.088 | 0.108 | 0.122 |
| 0.26 | 0.164 | 0.190 | 0.215 | 0.264 | 0.295 |
| 0.46 | 0.373 | 0.434 | 0.492 | 0.609 | 0.685 |
| 0.77 | 0.548 | 0.648 | 0.737 | 0.933 | 1.079 |
| 1.33 | 0.499 | 0.605 | 0.705 | 0.988 | 1.247 |
| 2.29 | 0.402 | 0.523 | 0.595 | 0.887 | 1.337 |
| 3.98 | 0.387 | 0.522 | 0.541 | 0.892 | 1.733 |
| 6.02 | 0.414 | 0.553 | 0.600 | 1.011 | 1.944 |
| 8.01 | 0.419 | 0.545 | 0.615 | 0.968 | 2.119 |
| 10.00 | 0.433 | 0.545 | 0.624 | 0.996 | 2.387 |
| 11.98 | 0.422 | 0.523 | 0.600 | 1.008 | 2.561 |
| 13.97 | 0.428 | 0.559 | 0.606 | 1.009 | 2.648 |
| 16.01 | 0.425 | 0.600 | 0.630 | 1.037 | 2.697 |

U is the variance of an atom's position along one direction, for the atoms that kept to one site, with their mean position over each picosecond within 1 Å of it, and B = 8π²U is the thermal factor that diffraction would measure. Their errors are from the scatter among copies of one site, and from how far the run was off its temperature, and are doubled, since the copies don't move independently. The counts and the furthest move compare an atom's mean position in the last picosecond with that in the first, so they leave out vibration and fast turning. D is a sixth of the slope of the mean squared displacement, between a tenth and four tenths of the run. It is resolved if it's over three times its error, from resampling the atoms, and ten atoms went beyond 2 Å, or if it's over twice its error and five went beyond 6 Å. The element then diffuses if two went beyond 6 Å, and otherwise D is an upper limit. Short of that, it changes place if any atom went beyond 2 Å, and strays if over a quarter of its atoms didn't keep to one site. Otherwise it vibrates, off its site if half its atoms ended over 0.5 Å from any.

| T (K) | Element | Atoms | Kept one site | Median from a site (Å) | U (Å²) | B (Å²) | Over 2 Å | Over 6 Å | Furthest (Å) | D (cm²/s) | Verdict |
| --- | --- | --- | --- | --- | --- | --- | --- | --- | --- | --- | --- |
| 300 | Cu | 12 | 12 | 0.17 | 0.0423 ± 0.0036 | 3.34 ± 0.28 | 0 | 0 | 0.3 | not resolved | vibrates |
| 300 | Sr | 12 | 12 | 0.15 | 0.0354 ± 0.0038 | 2.80 ± 0.30 | 0 | 0 | 0.3 | not resolved | vibrates |
| 300 | I | 144 | 144 | 0.13 | 0.0369 ± 0.0023 | 2.91 ± 0.18 | 0 | 0 | 0.5 | not resolved | vibrates |
| 300 | Au | 24 | 19 | 0.18 | 0.0493 ± 0.0040 | 3.89 ± 0.32 | 0 | 0 | 0.6 | not resolved | vibrates |
| 300 | Hg | 36 | 34 | 0.19 | 0.0695 ± 0.0049 | 5.48 ± 0.38 | 0 | 0 | 0.7 | not resolved | vibrates |
| 350 | Cu | 12 | 12 | 0.15 | 0.0480 ± 0.0022 | 3.79 ± 0.17 | 0 | 0 | 0.3 | not resolved | vibrates |
| 350 | Sr | 12 | 12 | 0.17 | 0.0417 ± 0.0023 | 3.30 ± 0.18 | 0 | 0 | 0.3 | not resolved | vibrates |
| 350 | I | 144 | 144 | 0.20 | 0.0447 ± 0.0007 | 3.53 ± 0.06 | 0 | 0 | 0.6 | not resolved | vibrates |
| 350 | Au | 24 | 22 | 0.22 | 0.0560 ± 0.0033 | 4.42 ± 0.26 | 0 | 0 | 1.1 | not resolved | vibrates |
| 350 | Hg | 36 | 31 | 0.31 | 0.0828 ± 0.0036 | 6.53 ± 0.28 | 0 | 0 | 1.2 | not resolved | vibrates |
| 400 | Cu | 12 | 12 | 0.18 | 0.0570 ± 0.0050 | 4.50 ± 0.39 | 0 | 0 | 0.6 | not resolved | vibrates |
| 400 | Sr | 12 | 12 | 0.13 | 0.0514 ± 0.0045 | 4.06 ± 0.36 | 0 | 0 | 0.4 | not resolved | vibrates |
| 400 | I | 144 | 144 | 0.20 | 0.0507 ± 0.0026 | 4.01 ± 0.21 | 0 | 0 | 0.8 | not resolved | vibrates |
| 400 | Au | 24 | 18 | 0.21 | 0.0612 ± 0.0064 | 4.84 ± 0.51 | 2 | 0 | 2.1 | not resolved | changes place |
| 400 | Hg | 36 | 30 | 0.33 | 0.0997 ± 0.0071 | 7.87 ± 0.56 | 1 | 0 | 2.0 | not resolved | changes place |
| 475 | Cu | 12 | 5 | 0.58 | 0.1004 ± 0.0153 | 7.93 ± 1.21 | 2 | 0 | 4.1 | not resolved | changes place |
| 475 | Sr | 12 | 8 | 0.52 | 0.0952 ± 0.0126 | 7.52 ± 1.00 | 0 | 0 | 1.4 | not resolved | strays |
| 475 | I | 144 | 123 | 0.42 | 0.0812 ± 0.0049 | 6.41 ± 0.38 | 0 | 0 | 1.4 | not resolved | vibrates |
| 475 | Au | 24 | 7 | 0.92 | 0.0818 ± 0.0162 | 6.46 ± 1.28 | 4 | 0 | 4.2 | not resolved | changes place |
| 475 | Hg | 36 | 9 | 0.46 | 0.1359 ± 0.0120 | 10.73 ± 0.94 | 0 | 0 | 1.6 | not resolved | strays |
| 525 | Cu | 12 | 0 | 1.74 | none | none | 6 | 1 | 7.0 | not resolved | changes place |
| 525 | Sr | 12 | 4 | 0.66 | 0.1121 ± 0.0181 | 8.85 ± 1.43 | 1 | 0 | 3.5 | not resolved | changes place |
| 525 | I | 144 | 54 | 0.64 | 0.1064 ± 0.0027 | 8.40 ± 0.22 | 1 | 0 | 2.2 | not resolved | changes place |
| 525 | Au | 24 | 1 | 1.49 | none | none | 12 | 2 | 6.7 | 3.36e-6 ± 7.68e-7 | diffuses |
| 525 | Hg | 36 | 0 | 0.83 | none | none | 9 | 1 | 6.2 | not resolved | changes place |

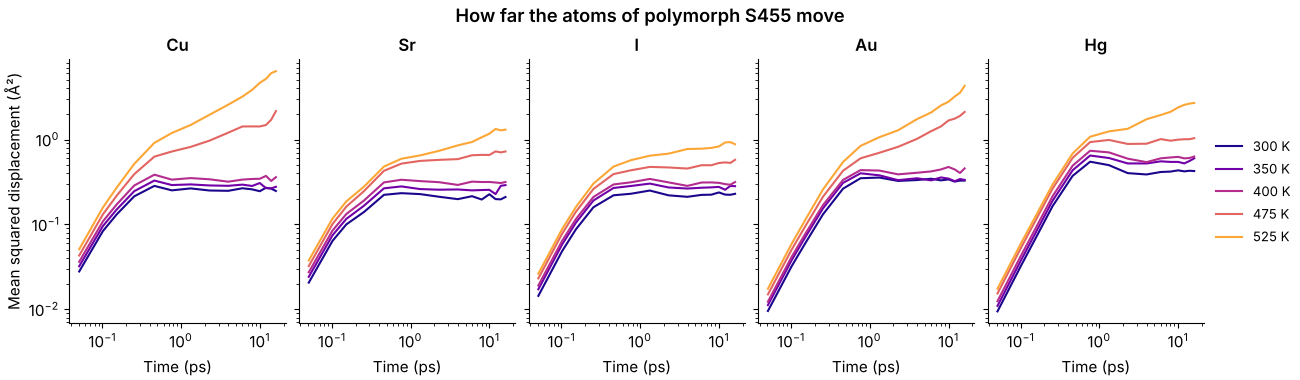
Each element's mean squared displacement against time in polymorph S455, with no defects put in. A level line is bounded motion, such as vibration or a group's turning, and one that keeps rising is hopping, diffusion or the sliding of layers or chains.

### Radial distributions

g(r) is the density of one element's atoms at a distance r from another's, over their mean density. It was gathered in the mean cell in steps of 0.05 Å, and is printed in steps of 0.1 Å from the first that isn't empty.

At 300 K:

| r (Å) | Cu–Cu | Cu–Sr | Cu–I | Cu–Au | Cu–Hg | Sr–Sr | Sr–I | Sr–Au | Sr–Hg | I–I | I–Au | I–Hg | Au–Au | Au–Hg | Hg–Hg |
| --- | --- | --- | --- | --- | --- | --- | --- | --- | --- | --- | --- | --- | --- | --- | --- |
| 2.35 | 0 | 0 | 0.12 | 0 | 0 | 0 | 0 | 0 | 0 | 0 | 0 | 0 | 0 | 0 | 0 |
| 2.45 | 0 | 0 | 2.54 | 0.96 | 0 | 0 | 0 | 0 | 0 | 0 | 0.13 | 0.02 | 0.08 | 0 | 0 |
| 2.55 | 0 | 0 | 7.76 | 5.12 | 0 | 0 | 0 | 0 | 0 | 0 | 3.71 | 2.47 | 1.99 | 0 | 0 |
| 2.65 | 0 | 0 | 8.00 | 10.02 | 0 | 0 | 0 | 0 | 0 | 0 | 7.29 | 7.76 | 11.13 | 0 | 0 |
| 2.75 | 0 | 0 | 4.13 | 9.21 | 0 | 0 | 0 | 0 | 0 | 0 | 3.50 | 2.98 | 11.17 | 0.02 | 0 |
| 2.85 | 0 | 0 | 2.40 | 6.19 | 0 | 0 | 0 | 0 | 0 | 0 | 1.51 | 0.78 | 7.47 | 0 | 0 |
| 2.95 | 0 | 0 | 1.06 | 3.19 | 0 | 0 | 0.04 | 0 | 0 | 0 | 1.00 | 0.97 | 3.31 | 0 | 0 |
| 3.05 | 0 | 0 | 0.43 | 1.57 | 0 | 0 | 1.07 | 0 | 0 | 0 | 0.82 | 1.38 | 1.25 | 0 | 0 |
| 3.15 | 0 | 0.19 | 0.20 | 0.64 | 0 | 0 | 4.22 | 0 | 0 | 0 | 0.82 | 1.49 | 0.78 | 0.03 | 0 |
| 3.25 | 0 | 0.82 | 0.09 | 0.23 | 0 | 0 | 7.40 | 0 | 0 | 0 | 1.00 | 1.76 | 0.37 | 0.02 | 0 |
| 3.35 | 0 | 1.46 | 0.05 | 0.04 | 0 | 0 | 6.41 | 0 | 0 | 0 | 1.12 | 1.75 | 0.48 | 0.01 | 0 |
| 3.45 | 0.33 | 4.15 | 0.02 | 0.08 | 0 | 0 | 4.30 | 0 | 0 | 0.02 | 1.42 | 1.69 | 1.10 | 0.12 | 0 |
| 3.55 | 0.62 | 7.39 | 0.01 | 0.04 | 0 | 0 | 2.42 | 0 | 0 | 0.05 | 1.54 | 1.50 | 1.65 | 0.05 | 0.02 |
| 3.65 | 1.16 | 12.21 | 0 | 0.22 | 0 | 0 | 1.29 | 0 | 0 | 0.22 | 1.46 | 1.27 | 2.66 | 0.07 | 0.13 |
| 3.75 | 0.97 | 14.01 | 0 | 0.17 | 0 | 0 | 0.76 | 0 | 0 | 0.52 | 1.48 | 0.98 | 3.00 | 0.20 | 0.32 |
| 3.85 | 2.35 | 15.55 | 0.01 | 0.46 | 0 | 0 | 0.55 | 0 | 0 | 1.04 | 1.14 | 0.78 | 3.44 | 0.31 | 0.74 |
| 3.95 | 3.85 | 11.22 | 0.02 | 1.08 | 0 | 0.12 | 0.27 | 0 | 0 | 1.80 | 0.81 | 0.63 | 3.96 | 0.39 | 1.59 |
| 4.05 | 5.66 | 6.76 | 0.07 | 1.63 | 0 | 2.35 | 0.23 | 0 | 0.31 | 2.55 | 0.52 | 0.45 | 4.70 | 0.67 | 2.12 |
| 4.15 | 7.08 | 3.05 | 0.16 | 2.34 | 0 | 6.08 | 0.21 | 0 | 0.43 | 3.51 | 0.30 | 0.32 | 3.86 | 0.99 | 4.00 |
| 4.25 | 7.20 | 1.51 | 0.30 | 2.84 | 0 | 11.81 | 0.17 | 0 | 0.79 | 3.90 | 0.25 | 0.18 | 5.24 | 1.05 | 4.16 |
| 4.35 | 6.68 | 0.62 | 0.47 | 1.98 | 0 | 16.01 | 0.18 | 0 | 1.37 | 3.72 | 0.25 | 0.13 | 5.52 | 1.22 | 5.22 |
| 4.45 | 6.69 | 0.20 | 0.78 | 2.19 | 0 | 12.57 | 0.21 | 0 | 1.80 | 3.18 | 0.29 | 0.13 | 4.59 | 1.14 | 4.76 |
| 4.55 | 6.48 | 0 | 1.05 | 1.69 | 0 | 7.16 | 0.26 | 0.02 | 1.86 | 2.44 | 0.39 | 0.10 | 3.90 | 0.98 | 4.42 |
| 4.65 | 4.77 | 0.05 | 1.30 | 1.12 | 0 | 3.24 | 0.37 | 0 | 1.71 | 1.70 | 0.47 | 0.17 | 2.31 | 0.85 | 3.50 |
| 4.75 | 3.10 | 0 | 1.61 | 1.08 | 0 | 0.52 | 0.36 | 0.17 | 2.23 | 1.15 | 0.58 | 0.29 | 1.27 | 0.65 | 3.29 |
| 4.85 | 1.49 | 0 | 1.84 | 1.63 | 0 | 0 | 0.30 | 0.37 | 1.59 | 0.78 | 0.70 | 0.43 | 0.62 | 0.49 | 2.14 |
| 4.95 | 1.27 | 0 | 1.93 | 2.04 | 0 | 0.08 | 0.34 | 0.81 | 1.52 | 0.61 | 0.83 | 0.61 | 0.24 | 0.26 | 1.82 |
| 5.05 | 0.69 | 0 | 1.88 | 3.27 | 0 | 0 | 0.36 | 1.01 | 1.45 | 0.61 | 1.06 | 0.81 | 0.19 | 0.19 | 1.53 |
| 5.15 | 0.15 | 0 | 1.72 | 3.31 | 0 | 0 | 0.40 | 1.30 | 0.76 | 0.83 | 1.25 | 1.08 | 0.18 | 0.10 | 1.24 |
| 5.25 | 0.14 | 0 | 1.58 | 3.31 | 0 | 0 | 0.43 | 1.81 | 0.68 | 0.91 | 1.25 | 1.24 | 0.07 | 0.05 | 0.79 |
| 5.35 | 0.14 | 0 | 1.32 | 2.92 | 0 | 0 | 0.59 | 1.39 | 0.28 | 0.61 | 1.18 | 1.45 | 0.07 | 0.03 | 0.65 |
| 5.45 | 0 | 0 | 1.28 | 2.21 | 0 | 0 | 0.61 | 1.41 | 0.15 | 0.38 | 1.14 | 1.59 | 0.10 | 0.07 | 0.42 |
| 5.55 | 0 | 0 | 0.90 | 1.94 | 0 | 0 | 0.80 | 1.26 | 0.06 | 0.34 | 1.07 | 1.61 | 0.06 | 0.05 | 0.19 |
| 5.65 | 0 | 0 | 0.75 | 1.84 | 0 | 0 | 0.95 | 1.03 | 0.04 | 0.36 | 1.07 | 1.56 | 0.08 | 0.08 | 0.16 |
| 5.75 | 0 | 0 | 0.54 | 1.98 | 0 | 0 | 1.05 | 1.39 | 0.01 | 0.39 | 1.08 | 1.49 | 0.32 | 0.14 | 0.05 |
| 5.85 | 0 | 0 | 0.41 | 2.21 | 0 | 0 | 1.15 | 1.43 | 0 | 0.46 | 1.17 | 1.30 | 0.62 | 0.26 | 0.08 |
| 5.95 | 0 | 0 | 0.43 | 2.23 | 0.01 | 0 | 1.22 | 1.48 | 0.01 | 0.46 | 1.28 | 1.29 | 0.59 | 0.36 | 0.13 |

At 350 K:

| r (Å) | Cu–Cu | Cu–Sr | Cu–I | Cu–Au | Cu–Hg | Sr–Sr | Sr–I | Sr–Au | Sr–Hg | I–I | I–Au | I–Hg | Au–Au | Au–Hg | Hg–Hg |
| --- | --- | --- | --- | --- | --- | --- | --- | --- | --- | --- | --- | --- | --- | --- | --- |
| 2.35 | 0 | 0 | 0.07 | 0.09 | 0 | 0 | 0 | 0 | 0 | 0 | 0 | 0 | 0 | 0 | 0 |
| 2.45 | 0 | 0 | 2.68 | 1.05 | 0 | 0 | 0 | 0 | 0 | 0 | 0.21 | 0.09 | 0 | 0 | 0 |
| 2.55 | 0 | 0 | 7.48 | 5.81 | 0 | 0 | 0 | 0 | 0 | 0 | 3.68 | 2.83 | 2.14 | 0 | 0 |
| 2.65 | 0 | 0 | 8.10 | 9.57 | 0 | 0 | 0 | 0 | 0 | 0 | 6.97 | 7.15 | 11.08 | 0 | 0 |
| 2.75 | 0 | 0 | 4.76 | 9.28 | 0 | 0 | 0 | 0 | 0 | 0 | 3.72 | 3.15 | 10.09 | 0 | 0 |
| 2.85 | 0 | 0 | 2.02 | 6.02 | 0 | 0 | 0 | 0 | 0 | 0 | 1.79 | 0.96 | 8.19 | 0 | 0 |
| 2.95 | 0 | 0 | 0.91 | 3.14 | 0 | 0 | 0.12 | 0 | 0 | 0 | 0.98 | 0.97 | 3.21 | 0 | 0 |
| 3.05 | 0.21 | 0.10 | 0.45 | 1.74 | 0 | 0 | 1.18 | 0 | 0 | 0 | 0.79 | 1.21 | 1.21 | 0.02 | 0 |
| 3.15 | 0.19 | 0.29 | 0.23 | 0.78 | 0 | 0 | 4.41 | 0 | 0 | 0 | 0.80 | 1.54 | 0.98 | 0 | 0 |
| 3.25 | 0 | 0.65 | 0.11 | 0.09 | 0 | 0 | 7.16 | 0 | 0 | 0 | 0.98 | 1.74 | 0.78 | 0.02 | 0 |
| 3.35 | 0.35 | 3.29 | 0.07 | 0.22 | 0 | 0 | 6.31 | 0 | 0 | 0 | 1.20 | 1.65 | 0.65 | 0.04 | 0.02 |
| 3.45 | 0.48 | 4.67 | 0.03 | 0.08 | 0 | 0 | 4.27 | 0 | 0 | 0.02 | 1.39 | 1.55 | 0.66 | 0.05 | 0 |
| 3.55 | 0.31 | 9.05 | 0 | 0 | 0 | 0 | 2.30 | 0 | 0 | 0.11 | 1.47 | 1.40 | 1.35 | 0.12 | 0.03 |
| 3.65 | 0.73 | 11.26 | 0.01 | 0 | 0 | 0 | 1.14 | 0 | 0 | 0.25 | 1.48 | 1.19 | 2.45 | 0.02 | 0.15 |
| 3.75 | 0.83 | 11.61 | 0.01 | 0.14 | 0 | 0 | 0.89 | 0 | 0 | 0.61 | 1.28 | 1.08 | 3.43 | 0.21 | 0.29 |
| 3.85 | 2.91 | 14.90 | 0.01 | 0.33 | 0 | 0 | 0.46 | 0 | 0.02 | 1.10 | 1.18 | 0.81 | 3.25 | 0.38 | 0.93 |
| 3.95 | 4.24 | 9.51 | 0.04 | 0.84 | 0 | 0.13 | 0.42 | 0 | 0.08 | 1.79 | 0.78 | 0.58 | 4.40 | 0.58 | 1.65 |
| 4.05 | 4.50 | 6.68 | 0.05 | 1.78 | 0 | 2.25 | 0.21 | 0 | 0.24 | 2.62 | 0.60 | 0.48 | 4.34 | 0.67 | 2.70 |
| 4.15 | 6.70 | 4.14 | 0.17 | 2.18 | 0 | 6.55 | 0.24 | 0 | 0.53 | 3.35 | 0.35 | 0.33 | 5.01 | 0.93 | 3.69 |
| 4.25 | 7.34 | 2.22 | 0.36 | 2.59 | 0 | 12.41 | 0.18 | 0 | 0.61 | 3.60 | 0.25 | 0.25 | 4.89 | 1.04 | 4.24 |
| 4.35 | 7.96 | 0.93 | 0.49 | 2.12 | 0 | 15.97 | 0.24 | 0 | 1.23 | 3.58 | 0.27 | 0.20 | 5.74 | 1.10 | 4.77 |
| 4.45 | 7.32 | 0.29 | 0.73 | 2.43 | 0 | 12.61 | 0.30 | 0 | 1.54 | 3.11 | 0.31 | 0.17 | 3.97 | 1.04 | 4.39 |
| 4.55 | 5.85 | 0.19 | 1.01 | 1.44 | 0 | 6.70 | 0.31 | 0.05 | 1.64 | 2.42 | 0.41 | 0.19 | 3.80 | 0.98 | 4.21 |
| 4.65 | 4.51 | 0 | 1.44 | 1.24 | 0 | 2.80 | 0.33 | 0.05 | 1.82 | 1.75 | 0.56 | 0.25 | 2.39 | 0.69 | 3.17 |
| 4.75 | 2.68 | 0 | 1.69 | 1.32 | 0 | 0.69 | 0.32 | 0.11 | 1.83 | 1.22 | 0.63 | 0.33 | 1.11 | 0.71 | 2.97 |
| 4.85 | 1.82 | 0 | 1.70 | 1.78 | 0 | 0.17 | 0.35 | 0.37 | 1.66 | 0.91 | 0.69 | 0.48 | 0.94 | 0.45 | 2.55 |
| 4.95 | 1.19 | 0 | 1.79 | 2.25 | 0 | 0 | 0.38 | 0.66 | 1.41 | 0.65 | 0.79 | 0.65 | 0.34 | 0.27 | 1.76 |
| 5.05 | 0.69 | 0 | 1.84 | 2.96 | 0 | 0 | 0.37 | 1.07 | 1.29 | 0.67 | 1.01 | 0.85 | 0.27 | 0.17 | 1.47 |
| 5.15 | 0.30 | 0 | 1.73 | 2.99 | 0 | 0 | 0.45 | 1.51 | 1.03 | 0.86 | 1.24 | 1.07 | 0.02 | 0.17 | 1.18 |
| 5.25 | 0.14 | 0 | 1.62 | 3.50 | 0 | 0 | 0.47 | 1.75 | 0.85 | 0.90 | 1.24 | 1.21 | 0.07 | 0.11 | 0.96 |
| 5.35 | 0.07 | 0 | 1.39 | 2.69 | 0 | 0 | 0.51 | 1.24 | 0.42 | 0.59 | 1.23 | 1.41 | 0.03 | 0.10 | 0.66 |
| 5.45 | 0 | 0 | 1.14 | 2.50 | 0 | 0 | 0.62 | 1.25 | 0.34 | 0.40 | 1.14 | 1.46 | 0.03 | 0.08 | 0.51 |
| 5.55 | 0 | 0 | 1.01 | 2.36 | 0 | 0 | 0.75 | 1.60 | 0.15 | 0.37 | 1.02 | 1.52 | 0.08 | 0.07 | 0.30 |
| 5.65 | 0 | 0 | 0.77 | 2.06 | 0 | 0 | 0.89 | 1.28 | 0.09 | 0.35 | 1.08 | 1.44 | 0.20 | 0.10 | 0.24 |
| 5.75 | 0 | 0 | 0.60 | 1.92 | 0 | 0 | 0.99 | 1.46 | 0.04 | 0.39 | 1.02 | 1.39 | 0.32 | 0.16 | 0.17 |
| 5.85 | 0 | 0 | 0.46 | 2.08 | 0 | 0 | 1.13 | 1.73 | 0 | 0.43 | 1.06 | 1.28 | 0.51 | 0.22 | 0.22 |
| 5.95 | 0 | 0 | 0.50 | 2.01 | 0 | 0 | 1.11 | 1.12 | 0.03 | 0.47 | 1.16 | 1.25 | 0.73 | 0.34 | 0.17 |

At 400 K:

| r (Å) | Cu–Cu | Cu–Sr | Cu–I | Cu–Au | Cu–Hg | Sr–Sr | Sr–I | Sr–Au | Sr–Hg | I–I | I–Au | I–Hg | Au–Au | Au–Hg | Hg–Hg |
| --- | --- | --- | --- | --- | --- | --- | --- | --- | --- | --- | --- | --- | --- | --- | --- |
| 2.35 | 0 | 0 | 0.19 | 0 | 0 | 0 | 0 | 0 | 0 | 0 | 0 | 0 | 0 | 0 | 0 |
| 2.45 | 0 | 0 | 2.66 | 1.36 | 0 | 0 | 0 | 0 | 0 | 0 | 0.25 | 0.08 | 0.16 | 0 | 0 |
| 2.55 | 0 | 0 | 7.69 | 7.38 | 0 | 0 | 0 | 0 | 0 | 0 | 3.78 | 2.75 | 1.41 | 0 | 0 |
| 2.65 | 0 | 0 | 7.58 | 9.15 | 0 | 0 | 0 | 0 | 0 | 0 | 6.90 | 7.18 | 9.84 | 0 | 0 |
| 2.75 | 0 | 0 | 4.28 | 9.15 | 0 | 0 | 0 | 0 | 0 | 0 | 3.51 | 3.10 | 11.22 | 0.02 | 0 |
| 2.85 | 0.24 | 0 | 2.15 | 5.49 | 0 | 0 | 0 | 0 | 0 | 0 | 1.76 | 1.07 | 8.42 | 0 | 0 |
| 2.95 | 0.22 | 0 | 1.06 | 2.81 | 0 | 0 | 0.18 | 0 | 0 | 0 | 1.07 | 1.08 | 3.09 | 0.04 | 0 |
| 3.05 | 0 | 0 | 0.58 | 1.32 | 0 | 0 | 1.49 | 0 | 0 | 0 | 0.83 | 1.31 | 1.67 | 0.04 | 0 |
| 3.15 | 0 | 0.10 | 0.30 | 0.69 | 0 | 0 | 4.47 | 0 | 0 | 0 | 0.79 | 1.67 | 0.50 | 0 | 0 |
| 3.25 | 0.55 | 0.91 | 0.14 | 0.51 | 0 | 0 | 6.94 | 0 | 0 | 0 | 1.07 | 1.48 | 0.60 | 0.02 | 0 |
| 3.35 | 0 | 2.52 | 0.07 | 0.09 | 0 | 0 | 5.79 | 0 | 0 | 0 | 1.18 | 1.47 | 1.17 | 0.03 | 0 |
| 3.45 | 0.65 | 5.07 | 0.04 | 0.04 | 0 | 0 | 3.86 | 0 | 0 | 0.03 | 1.45 | 1.53 | 1.31 | 0.11 | 0.02 |
| 3.55 | 0.93 | 8.34 | 0.02 | 0.20 | 0 | 0 | 2.51 | 0 | 0 | 0.09 | 1.37 | 1.40 | 1.39 | 0.12 | 0.09 |
| 3.65 | 0.73 | 12.05 | 0.03 | 0.15 | 0 | 0 | 1.33 | 0 | 0 | 0.33 | 1.43 | 1.23 | 2.55 | 0.16 | 0.24 |
| 3.75 | 1.39 | 12.90 | 0.03 | 0.24 | 0 | 0 | 0.87 | 0 | 0 | 0.63 | 1.28 | 0.99 | 2.76 | 0.20 | 0.51 |
| 3.85 | 3.95 | 10.45 | 0.02 | 0.36 | 0 | 0.13 | 0.53 | 0 | 0 | 1.15 | 1.09 | 0.81 | 3.48 | 0.33 | 1.14 |
| 3.95 | 3.89 | 11.12 | 0.05 | 1.03 | 0 | 1.25 | 0.42 | 0 | 0.08 | 1.92 | 0.74 | 0.63 | 3.84 | 0.55 | 1.51 |
| 4.05 | 4.04 | 7.49 | 0.12 | 1.75 | 0 | 2.72 | 0.26 | 0 | 0.20 | 2.55 | 0.55 | 0.48 | 4.40 | 0.80 | 2.51 |
| 4.15 | 5.98 | 4.31 | 0.25 | 2.09 | 0 | 7.00 | 0.27 | 0 | 0.36 | 3.33 | 0.40 | 0.40 | 4.76 | 0.83 | 3.38 |
| 4.25 | 5.93 | 2.33 | 0.31 | 2.02 | 0 | 10.03 | 0.20 | 0 | 0.79 | 3.60 | 0.34 | 0.26 | 5.19 | 0.98 | 3.84 |
| 4.35 | 7.01 | 1.04 | 0.54 | 2.57 | 0 | 13.80 | 0.18 | 0 | 0.91 | 3.40 | 0.30 | 0.21 | 5.51 | 1.00 | 4.50 |
| 4.45 | 6.98 | 0.24 | 0.87 | 2.07 | 0 | 10.54 | 0.32 | 0.02 | 1.34 | 2.95 | 0.34 | 0.20 | 4.26 | 1.08 | 4.39 |
| 4.55 | 5.76 | 0.28 | 1.05 | 1.74 | 0 | 9.33 | 0.31 | 0.02 | 1.37 | 2.42 | 0.36 | 0.18 | 3.35 | 0.89 | 3.92 |
| 4.65 | 4.51 | 0.09 | 1.27 | 1.13 | 0 | 3.71 | 0.35 | 0.07 | 2.00 | 1.77 | 0.51 | 0.27 | 2.30 | 0.69 | 3.49 |
| 4.75 | 4.07 | 0 | 1.60 | 1.02 | 0 | 1.13 | 0.46 | 0.19 | 1.81 | 1.30 | 0.62 | 0.39 | 1.43 | 0.65 | 2.77 |
| 4.85 | 2.24 | 0 | 1.67 | 1.68 | 0 | 0.41 | 0.47 | 0.35 | 1.94 | 0.91 | 0.76 | 0.53 | 0.85 | 0.43 | 2.37 |
| 4.95 | 0.88 | 0 | 1.71 | 2.21 | 0 | 0 | 0.46 | 0.64 | 1.47 | 0.68 | 0.86 | 0.64 | 0.42 | 0.38 | 1.82 |
| 5.05 | 0.38 | 0 | 1.80 | 2.95 | 0 | 0 | 0.38 | 0.99 | 1.42 | 0.72 | 1.07 | 0.88 | 0.19 | 0.27 | 1.86 |
| 5.15 | 0.59 | 0 | 1.66 | 3.35 | 0 | 0 | 0.43 | 1.05 | 1.08 | 0.87 | 1.21 | 1.07 | 0.22 | 0.12 | 1.23 |
| 5.25 | 0.07 | 0 | 1.53 | 3.41 | 0 | 0 | 0.46 | 1.28 | 0.61 | 0.86 | 1.26 | 1.23 | 0.07 | 0.09 | 1.05 |
| 5.35 | 0.20 | 0 | 1.37 | 3.03 | 0 | 0 | 0.56 | 1.41 | 0.58 | 0.64 | 1.16 | 1.33 | 0.05 | 0.10 | 0.61 |
| 5.45 | 0.07 | 0 | 1.18 | 2.17 | 0 | 0 | 0.53 | 1.40 | 0.32 | 0.40 | 1.07 | 1.43 | 0.05 | 0.10 | 0.58 |
| 5.55 | 0 | 0 | 0.99 | 2.23 | 0 | 0 | 0.68 | 1.58 | 0.18 | 0.35 | 1.09 | 1.42 | 0.09 | 0.09 | 0.37 |
| 5.65 | 0.06 | 0 | 0.81 | 1.94 | 0 | 0 | 0.83 | 1.53 | 0.08 | 0.36 | 0.99 | 1.50 | 0.15 | 0.13 | 0.37 |
| 5.75 | 0.06 | 0 | 0.71 | 2.05 | 0 | 0 | 0.95 | 1.31 | 0.07 | 0.38 | 1.05 | 1.39 | 0.34 | 0.24 | 0.22 |
| 5.85 | 0 | 0 | 0.52 | 2.00 | 0 | 0 | 1.15 | 1.44 | 0.05 | 0.44 | 1.11 | 1.33 | 0.50 | 0.23 | 0.22 |
| 5.95 | 0 | 0 | 0.57 | 2.09 | 0 | 0 | 1.16 | 1.56 | 0.04 | 0.46 | 1.25 | 1.26 | 0.72 | 0.33 | 0.17 |

At 475 K:

| r (Å) | Cu–Cu | Cu–Sr | Cu–I | Cu–Au | Cu–Hg | Sr–Sr | Sr–I | Sr–Au | Sr–Hg | I–I | I–Au | I–Hg | Au–Au | Au–Hg | Hg–Hg |
| --- | --- | --- | --- | --- | --- | --- | --- | --- | --- | --- | --- | --- | --- | --- | --- |
| 2.25 | 0 | 0 | 0.03 | 0 | 0 | 0 | 0 | 0 | 0 | 0 | 0 | 0 | 0 | 0 | 0 |
| 2.35 | 0 | 0 | 0.68 | 0.18 | 0 | 0 | 0 | 0 | 0 | 0 | 0 | 0 | 0 | 0 | 0 |
| 2.45 | 0 | 0 | 3.85 | 1.14 | 0 | 0 | 0 | 0 | 0 | 0 | 0.73 | 0.16 | 0.16 | 0 | 0 |
| 2.55 | 1.54 | 0 | 6.59 | 4.38 | 0 | 0 | 0 | 0 | 0 | 0 | 4.63 | 2.70 | 1.88 | 0 | 0 |
| 2.65 | 1.13 | 0 | 5.94 | 6.62 | 0 | 0 | 0 | 0 | 0 | 0 | 6.52 | 6.45 | 6.47 | 0.07 | 0 |
| 2.75 | 0.79 | 0 | 3.92 | 5.91 | 0 | 0 | 0 | 0 | 0 | 0 | 3.54 | 3.84 | 8.78 | 0 | 0 |
| 2.85 | 0.97 | 0 | 1.76 | 4.34 | 0 | 0 | 0.02 | 0 | 0 | 0 | 1.31 | 1.63 | 7.00 | 0.14 | 0 |
| 2.95 | 2.29 | 0.12 | 1.06 | 3.13 | 0 | 0 | 0.35 | 0 | 0 | 0 | 0.88 | 1.38 | 5.24 | 0.11 | 0 |
| 3.05 | 0.63 | 0.11 | 0.79 | 1.87 | 0 | 0 | 1.82 | 0.10 | 0 | 0 | 0.69 | 1.42 | 3.15 | 0.14 | 0 |
| 3.15 | 1.38 | 0.49 | 0.42 | 1.20 | 0 | 0 | 4.52 | 0.05 | 0 | 0 | 0.65 | 1.44 | 1.35 | 0.07 | 0 |
| 3.25 | 1.50 | 1.41 | 0.30 | 1.13 | 0 | 0 | 6.25 | 0.19 | 0 | 0.01 | 0.87 | 1.42 | 1.46 | 0.06 | 0 |
| 3.35 | 0.88 | 4.30 | 0.21 | 0.66 | 0 | 0 | 5.49 | 0.62 | 0 | 0.02 | 0.99 | 1.25 | 1.24 | 0.12 | 0.06 |
| 3.45 | 2.34 | 4.16 | 0.24 | 0.54 | 0.03 | 0 | 3.87 | 0.37 | 0.03 | 0.07 | 1.04 | 1.18 | 1.20 | 0.15 | 0.04 |
| 3.55 | 1.57 | 5.41 | 0.13 | 0.82 | 0.03 | 0 | 2.41 | 0.43 | 0.05 | 0.22 | 1.14 | 1.05 | 1.45 | 0.08 | 0.35 |
| 3.65 | 1.49 | 6.91 | 0.20 | 0.81 | 0.02 | 0 | 1.44 | 0.41 | 0 | 0.49 | 1.14 | 0.98 | 1.75 | 0.20 | 0.53 |
| 3.75 | 2.38 | 8.51 | 0.27 | 0.74 | 0.09 | 0 | 0.89 | 0.42 | 0.05 | 0.85 | 1.14 | 0.91 | 2.77 | 0.33 | 0.98 |
| 3.85 | 1.88 | 9.88 | 0.22 | 1.17 | 0.02 | 0.13 | 0.53 | 0.16 | 0.11 | 1.33 | 1.06 | 0.76 | 3.27 | 0.45 | 1.50 |
| 3.95 | 2.15 | 6.02 | 0.28 | 0.86 | 0.04 | 0.50 | 0.49 | 0.13 | 0.23 | 1.85 | 0.88 | 0.63 | 2.77 | 0.33 | 2.01 |
| 4.05 | 3.01 | 6.57 | 0.41 | 1.24 | 0.02 | 1.21 | 0.32 | 0.09 | 0.40 | 2.41 | 0.82 | 0.55 | 3.89 | 0.42 | 2.83 |
| 4.15 | 3.81 | 5.29 | 0.47 | 1.60 | 0.13 | 5.62 | 0.31 | 0.03 | 0.54 | 2.88 | 0.70 | 0.48 | 3.63 | 0.49 | 3.00 |
| 4.25 | 3.74 | 4.23 | 0.63 | 1.10 | 0.11 | 9.64 | 0.37 | 0.05 | 0.75 | 3.16 | 0.56 | 0.35 | 3.20 | 0.68 | 3.43 |
| 4.35 | 2.20 | 2.35 | 0.61 | 1.88 | 0.03 | 12.22 | 0.32 | 0.13 | 1.20 | 3.03 | 0.59 | 0.39 | 3.32 | 0.80 | 3.98 |
| 4.45 | 3.60 | 2.71 | 0.83 | 1.82 | 0.02 | 11.90 | 0.35 | 0.17 | 1.15 | 2.79 | 0.50 | 0.36 | 2.77 | 0.90 | 3.49 |
| 4.55 | 2.78 | 1.81 | 1.01 | 1.72 | 0.02 | 7.07 | 0.36 | 0.40 | 1.50 | 2.32 | 0.58 | 0.36 | 2.39 | 0.73 | 3.46 |
| 4.65 | 2.74 | 1.38 | 1.19 | 1.67 | 0.03 | 5.59 | 0.38 | 0.46 | 1.28 | 1.85 | 0.60 | 0.48 | 1.97 | 0.63 | 2.88 |
| 4.75 | 1.76 | 0.70 | 1.23 | 1.86 | 0.07 | 2.37 | 0.41 | 0.42 | 1.33 | 1.49 | 0.64 | 0.53 | 1.47 | 0.71 | 2.73 |
| 4.85 | 2.36 | 1.06 | 1.31 | 1.98 | 0 | 1.35 | 0.44 | 0.46 | 1.53 | 1.14 | 0.73 | 0.60 | 1.07 | 0.65 | 2.36 |
| 4.95 | 1.93 | 0.48 | 1.46 | 1.89 | 0.04 | 0.73 | 0.45 | 0.73 | 1.32 | 0.99 | 0.82 | 0.71 | 1.21 | 0.50 | 1.96 |
| 5.05 | 1.24 | 0.62 | 1.25 | 2.23 | 0.01 | 0.47 | 0.46 | 0.81 | 1.08 | 0.87 | 0.90 | 0.79 | 0.74 | 0.48 | 1.60 |
| 5.15 | 1.05 | 0.30 | 1.38 | 2.84 | 0.05 | 0.23 | 0.42 | 0.78 | 1.03 | 0.92 | 1.12 | 1.02 | 0.89 | 0.39 | 1.40 |
| 5.25 | 1.22 | 0.57 | 1.29 | 2.60 | 0.02 | 0.22 | 0.51 | 1.13 | 0.74 | 0.82 | 1.14 | 1.12 | 0.91 | 0.34 | 1.08 |
| 5.35 | 0.90 | 0.66 | 1.21 | 2.42 | 0.03 | 0.07 | 0.55 | 0.88 | 0.79 | 0.62 | 1.19 | 1.27 | 0.86 | 0.32 | 0.82 |
| 5.45 | 0.80 | 0.33 | 1.12 | 2.56 | 0.02 | 0 | 0.60 | 0.92 | 0.43 | 0.44 | 1.29 | 1.33 | 0.87 | 0.30 | 0.74 |
| 5.55 | 0.58 | 0.64 | 1.06 | 2.43 | 0.01 | 0 | 0.74 | 1.11 | 0.44 | 0.37 | 1.23 | 1.28 | 0.71 | 0.27 | 0.64 |
| 5.65 | 0.37 | 0.56 | 0.95 | 1.98 | 0.05 | 0 | 0.88 | 1.01 | 0.23 | 0.39 | 1.24 | 1.34 | 0.59 | 0.33 | 0.69 |
| 5.75 | 0.54 | 0.42 | 0.83 | 2.50 | 0.05 | 0 | 0.88 | 1.18 | 0.32 | 0.38 | 1.16 | 1.29 | 0.84 | 0.32 | 0.43 |
| 5.85 | 0.58 | 0.43 | 0.76 | 1.95 | 0.09 | 0.12 | 1.08 | 1.10 | 0.23 | 0.41 | 1.16 | 1.31 | 0.88 | 0.31 | 0.33 |
| 5.95 | 0.34 | 0.45 | 0.81 | 2.05 | 0.06 | 0.06 | 1.02 | 0.94 | 0.12 | 0.45 | 1.23 | 1.28 | 0.80 | 0.29 | 0.33 |

At 525 K:

| r (Å) | Cu–Cu | Cu–Sr | Cu–I | Cu–Au | Cu–Hg | Sr–Sr | Sr–I | Sr–Au | Sr–Hg | I–I | I–Au | I–Hg | Au–Au | Au–Hg | Hg–Hg |
| --- | --- | --- | --- | --- | --- | --- | --- | --- | --- | --- | --- | --- | --- | --- | --- |
| 2.25 | 0.39 | 0 | 0.08 | 0 | 0 | 0 | 0 | 0 | 0 | 0 | 0 | 0 | 0 | 0 | 0 |
| 2.35 | 0.71 | 0 | 0.95 | 0.09 | 0 | 0 | 0 | 0 | 0 | 0 | 0.02 | 0 | 0 | 0 | 0 |
| 2.45 | 1.67 | 0 | 3.95 | 1.00 | 0 | 0 | 0 | 0 | 0 | 0 | 1.00 | 0.23 | 0.08 | 0 | 0 |
| 2.55 | 6.77 | 0 | 6.34 | 2.77 | 0.05 | 0 | 0 | 0 | 0 | 0 | 5.71 | 3.05 | 0.68 | 0.03 | 0 |
| 2.65 | 3.70 | 0 | 5.38 | 4.57 | 0.09 | 0 | 0 | 0 | 0 | 0 | 6.65 | 6.00 | 2.79 | 0.05 | 0 |
| 2.75 | 2.68 | 0 | 3.59 | 4.46 | 0.13 | 0 | 0 | 0 | 0 | 0 | 2.98 | 3.86 | 4.77 | 0.13 | 0 |
| 2.85 | 2.23 | 0.12 | 1.77 | 3.64 | 0.08 | 0 | 0.02 | 0 | 0 | 0 | 1.12 | 2.22 | 7.09 | 0.23 | 0 |
| 2.95 | 1.38 | 0.11 | 1.21 | 3.87 | 0.08 | 0 | 0.52 | 0.17 | 0 | 0 | 0.61 | 1.42 | 5.38 | 0.31 | 0 |
| 3.05 | 1.96 | 0.22 | 0.78 | 2.26 | 0.11 | 0 | 2.14 | 0.27 | 0 | 0 | 0.54 | 1.38 | 4.22 | 0.23 | 0 |
| 3.15 | 2.03 | 1.11 | 0.50 | 2.08 | 0.07 | 0 | 4.77 | 0.40 | 0 | 0 | 0.53 | 1.23 | 2.54 | 0.25 | 0.02 |
| 3.25 | 0.95 | 2.18 | 0.41 | 2.04 | 0.03 | 0 | 6.08 | 0.85 | 0 | 0.01 | 0.66 | 1.18 | 2.28 | 0.24 | 0.04 |
| 3.35 | 1.08 | 2.77 | 0.31 | 1.62 | 0.18 | 0 | 5.06 | 1.07 | 0 | 0.06 | 0.68 | 1.07 | 1.48 | 0.25 | 0.12 |
| 3.45 | 1.52 | 3.12 | 0.39 | 1.90 | 0.14 | 0 | 3.67 | 1.48 | 0.03 | 0.17 | 0.83 | 0.93 | 1.73 | 0.34 | 0.22 |
| 3.55 | 0.95 | 4.84 | 0.32 | 1.63 | 0.16 | 0 | 2.27 | 1.31 | 0.08 | 0.34 | 0.91 | 0.90 | 2.03 | 0.21 | 0.39 |
| 3.65 | 1.50 | 5.66 | 0.31 | 1.55 | 0.18 | 0 | 1.39 | 1.39 | 0.13 | 0.62 | 1.11 | 0.94 | 1.62 | 0.36 | 0.79 |
| 3.75 | 2.01 | 5.50 | 0.26 | 1.64 | 0.14 | 0 | 0.96 | 0.89 | 0.02 | 1.01 | 1.02 | 0.87 | 2.57 | 0.43 | 1.50 |
| 3.85 | 2.16 | 6.57 | 0.30 | 2.24 | 0.09 | 0.27 | 0.55 | 0.64 | 0.14 | 1.41 | 0.94 | 0.70 | 2.30 | 0.25 | 1.67 |
| 3.95 | 1.68 | 4.90 | 0.43 | 1.51 | 0.09 | 0.65 | 0.50 | 0.32 | 0.36 | 1.90 | 0.88 | 0.71 | 2.61 | 0.49 | 2.33 |
| 4.05 | 1.10 | 4.47 | 0.42 | 2.06 | 0.16 | 1.59 | 0.40 | 0.52 | 0.43 | 2.21 | 0.83 | 0.58 | 2.36 | 0.37 | 2.39 |
| 4.15 | 1.63 | 4.79 | 0.46 | 1.69 | 0.14 | 4.77 | 0.38 | 0.55 | 0.57 | 2.65 | 0.75 | 0.67 | 2.77 | 0.48 | 2.93 |
| 4.25 | 2.66 | 2.56 | 0.65 | 1.64 | 0.22 | 7.45 | 0.45 | 0.53 | 0.67 | 2.76 | 0.81 | 0.57 | 2.31 | 0.49 | 2.93 |
| 4.35 | 1.70 | 2.76 | 0.71 | 2.04 | 0.25 | 9.44 | 0.31 | 0.69 | 0.72 | 2.68 | 0.67 | 0.55 | 1.65 | 0.61 | 3.31 |
| 4.45 | 1.63 | 2.44 | 0.77 | 1.78 | 0.02 | 8.32 | 0.36 | 0.74 | 1.15 | 2.51 | 0.68 | 0.57 | 1.83 | 0.56 | 2.83 |
| 4.55 | 1.94 | 1.69 | 0.94 | 1.55 | 0.13 | 9.51 | 0.40 | 0.66 | 0.81 | 2.18 | 0.73 | 0.56 | 1.26 | 0.51 | 2.64 |
| 4.65 | 2.42 | 1.67 | 1.09 | 1.62 | 0.06 | 6.24 | 0.44 | 0.67 | 0.96 | 1.92 | 0.66 | 0.59 | 1.70 | 0.52 | 2.39 |
| 4.75 | 1.34 | 1.43 | 1.06 | 1.27 | 0.10 | 2.76 | 0.40 | 0.74 | 1.08 | 1.61 | 0.72 | 0.66 | 1.67 | 0.46 | 2.45 |
| 4.85 | 1.79 | 1.83 | 1.17 | 1.33 | 0.07 | 1.79 | 0.43 | 0.66 | 1.07 | 1.31 | 0.76 | 0.67 | 1.34 | 0.47 | 1.79 |
| 4.95 | 1.39 | 1.27 | 1.16 | 2.15 | 0.07 | 2.30 | 0.42 | 0.82 | 1.08 | 1.11 | 0.85 | 0.83 | 1.21 | 0.51 | 1.59 |
| 5.05 | 1.58 | 1.06 | 1.24 | 1.91 | 0.13 | 1.26 | 0.49 | 0.65 | 1.15 | 1.07 | 1.04 | 0.85 | 1.46 | 0.39 | 1.58 |
| 5.15 | 1.97 | 0.98 | 1.18 | 1.72 | 0.01 | 0.46 | 0.53 | 0.55 | 1.07 | 1.01 | 0.99 | 0.89 | 1.17 | 0.38 | 1.36 |
| 5.25 | 1.39 | 1.02 | 1.24 | 1.62 | 0.09 | 0.73 | 0.51 | 0.40 | 0.98 | 0.88 | 0.99 | 1.00 | 1.06 | 0.42 | 1.21 |
| 5.35 | 1.12 | 1.40 | 1.15 | 2.04 | 0.12 | 0.21 | 0.54 | 0.51 | 0.75 | 0.66 | 1.15 | 1.11 | 1.32 | 0.51 | 1.07 |
| 5.45 | 1.08 | 0.64 | 1.17 | 1.60 | 0.10 | 0.07 | 0.56 | 0.49 | 0.75 | 0.48 | 1.23 | 1.07 | 1.32 | 0.38 | 0.93 |
| 5.55 | 0.85 | 0.65 | 1.12 | 1.81 | 0.14 | 0.26 | 0.71 | 0.50 | 0.83 | 0.47 | 1.19 | 1.09 | 1.40 | 0.48 | 0.85 |
| 5.65 | 1.52 | 0.72 | 1.04 | 2.00 | 0.13 | 0.19 | 0.78 | 0.42 | 0.51 | 0.40 | 1.15 | 1.22 | 1.61 | 0.48 | 0.64 |
| 5.75 | 1.16 | 0.73 | 1.05 | 1.98 | 0.11 | 0.12 | 0.94 | 0.58 | 0.49 | 0.41 | 1.14 | 1.16 | 1.25 | 0.52 | 0.75 |
| 5.85 | 1.23 | 0.62 | 0.89 | 1.76 | 0.16 | 0.12 | 0.96 | 0.43 | 0.36 | 0.44 | 1.27 | 1.24 | 1.47 | 0.48 | 0.68 |
| 5.95 | 1.19 | 0.54 | 1.16 | 1.63 | 0.12 | 0.23 | 1.06 | 0.47 | 0.37 | 0.46 | 1.27 | 1.25 | 1.35 | 0.51 | 0.59 |

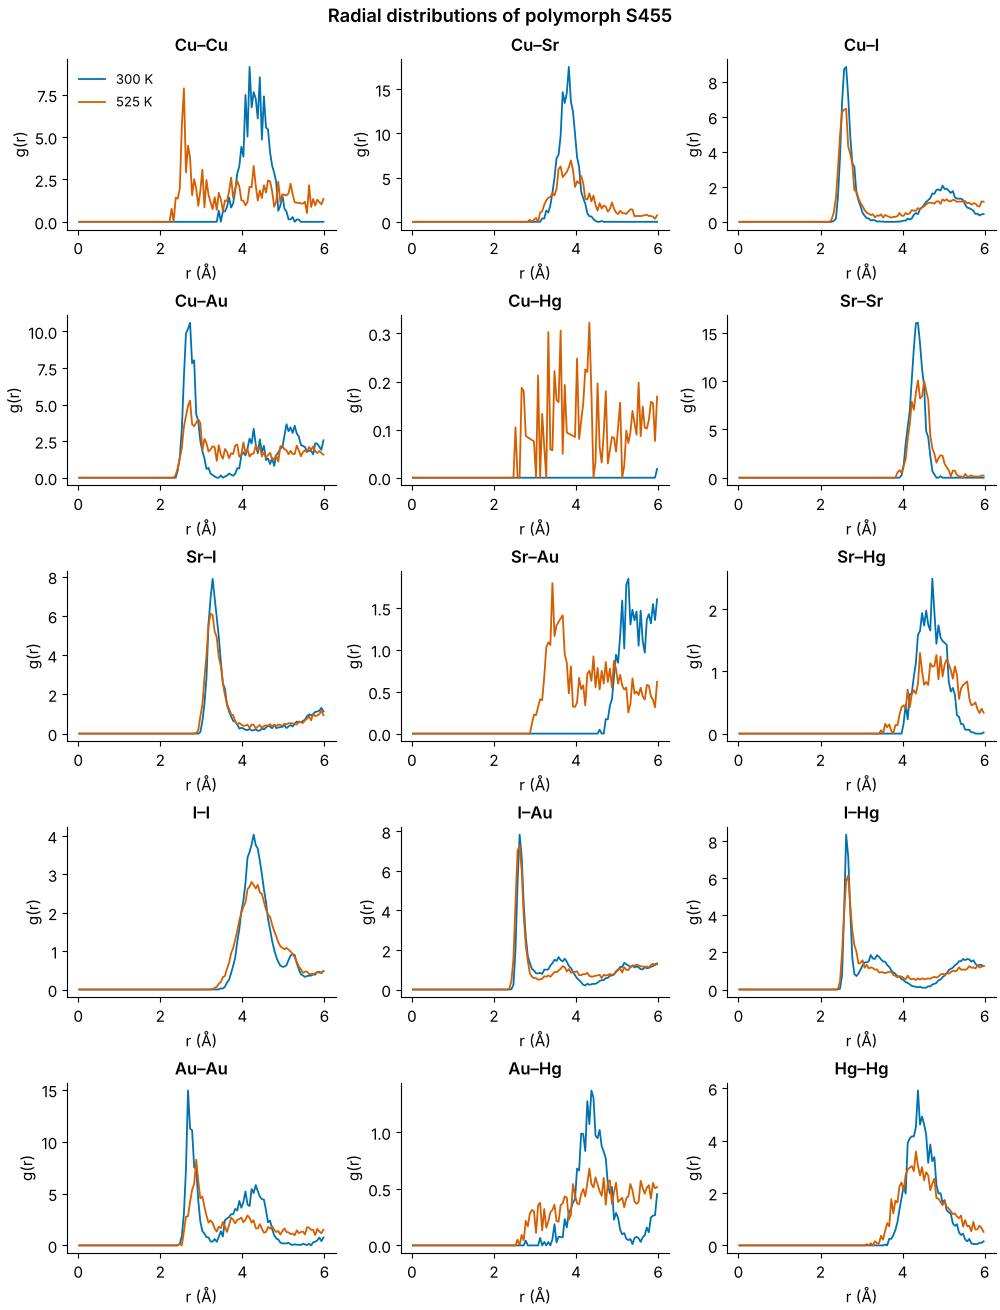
The radial distribution of each pair of elements in polymorph S455, at 300 and 525 K.

The number of neighbours is the integral of 4πr²ρ g(r) out to the minimum after the first peak, on the finer steps. A peak under 0.8 doesn't count, and a pair is left out unless g(r), smoothed, then falls to under 1 and under 0.6 of the peak within the range gathered.

| T (K) | Pair | Peak (Å) | Height | Minimum (Å) | Of the second round the first | Of the first round the second |
| --- | --- | --- | --- | --- | --- | --- |
| 300 | Cu–Cu | 4.17 | 9.1 | 5.55 | 2.00 | 2.00 |
| 350 | Cu–Cu | 4.42 | 9.4 | 5.55 | 2.00 | 2.00 |
| 475 | Cu–Cu | 2.93 | 3.2 | 3.10 | 0.10 | 0.10 |
| 300 | Cu–Sr | 3.83 | 17.5 | 4.80 | 2.00 | 2.00 |
| 350 | Cu–Sr | 3.83 | 16.5 | 4.75 | 2.00 | 2.00 |
| 400 | Cu–Sr | 3.68 | 13.7 | 4.85 | 2.00 | 2.00 |
| 475 | Cu–Sr | 3.83 | 10.5 | 5.15 | 1.98 | 1.98 |
| 300 | Cu–I | 2.62 | 8.9 | 3.70 | 4.00 | 0.33 |
| 350 | Cu–I | 2.58 | 8.5 | 3.70 | 4.00 | 0.33 |
| 400 | Cu–I | 2.58 | 8.6 | 3.60 | 3.99 | 0.33 |
| 475 | Cu–I | 2.58 | 7.2 | 3.60 | 3.85 | 0.32 |
| 525 | Cu–I | 2.62 | 6.5 | 3.75 | 3.96 | 0.33 |
| 300 | Cu–Au | 2.73 | 10.6 | 3.45 | 0.98 | 0.49 |
| 350 | Cu–Au | 2.73 | 12.5 | 3.65 | 1.00 | 0.50 |
| 400 | Cu–Au | 2.68 | 9.8 | 3.45 | 0.99 | 0.50 |
| 475 | Cu–Au | 2.73 | 7.2 | 3.45 | 0.83 | 0.42 |
| 300 | Sr–Sr | 4.38 | 16.0 | 5.10 | 2.00 | 2.00 |
| 350 | Sr–Sr | 4.38 | 16.9 | 5.00 | 2.00 | 2.00 |
| 400 | Sr–Sr | 4.38 | 14.7 | 5.05 | 2.00 | 2.00 |
| 475 | Sr–Sr | 4.38 | 13.4 | 5.50 | 2.00 | 2.00 |
| 525 | Sr–Sr | 4.53 | 10.0 | 5.85 | 2.01 | 2.01 |
| 300 | Sr–I | 3.28 | 7.9 | 4.35 | 7.08 | 0.59 |
| 350 | Sr–I | 3.28 | 7.3 | 4.25 | 6.95 | 0.58 |
| 400 | Sr–I | 3.28 | 7.0 | 4.35 | 7.01 | 0.58 |
| 475 | Sr–I | 3.28 | 6.9 | 4.15 | 6.69 | 0.56 |
| 525 | Sr–I | 3.23 | 6.1 | 4.40 | 6.92 | 0.58 |
| 525 | Sr–Au | 3.43 | 1.8 | 4.00 | 0.37 | 0.18 |
| 300 | I–I | 4.28 | 4.0 | 5.60 | 12.80 | 12.80 |
| 350 | I–I | 4.33 | 3.7 | 5.60 | 12.77 | 12.77 |
| 400 | I–I | 4.28 | 3.7 | 5.60 | 12.78 | 12.78 |
| 475 | I–I | 4.23 | 3.2 | 5.75 | 13.05 | 13.05 |
| 525 | I–I | 4.23 | 2.8 | 5.75 | 12.97 | 12.97 |
| 300 | I–Au | 2.62 | 7.8 | 3.10 | 0.46 | 2.76 |
| 350 | I–Au | 2.62 | 7.4 | 3.10 | 0.46 | 2.77 |
| 400 | I–Au | 2.62 | 7.2 | 3.15 | 0.48 | 2.85 |
| 475 | I–Au | 2.62 | 7.2 | 4.50 | 1.04 | 6.25 |
| 525 | I–Au | 2.62 | 7.3 | 3.10 | 0.45 | 2.68 |
| 300 | I–Hg | 2.62 | 8.4 | 2.95 | 0.54 | 2.17 |
| 350 | I–Hg | 2.62 | 7.3 | 2.95 | 0.55 | 2.19 |
| 400 | I–Hg | 2.62 | 7.4 | 4.55 | 1.51 | 6.03 |
| 475 | I–Hg | 2.68 | 6.6 | 4.50 | 1.48 | 5.93 |
| 525 | I–Hg | 2.68 | 6.2 | 4.35 | 1.41 | 5.63 |
| 300 | Au–Au | 2.68 | 14.9 | 3.30 | 1.01 | 1.01 |
| 350 | Au–Au | 2.68 | 12.8 | 3.35 | 1.02 | 1.02 |
| 400 | Au–Au | 2.73 | 11.8 | 3.25 | 0.99 | 0.99 |
| 300 | Au–Hg | 4.38 | 1.4 | 5.40 | 1.01 | 0.67 |
| 350 | Au–Hg | 4.38 | 1.1 | 5.60 | 1.03 | 0.68 |
| 400 | Au–Hg | 4.28 | 1.1 | 5.50 | 1.01 | 0.68 |
| 475 | Au–Hg | 4.48 | 1.0 | 5.55 | 1.11 | 0.74 |
| 300 | Hg–Hg | 4.38 | 5.9 | 5.80 | 4.66 | 4.66 |
| 350 | Hg–Hg | 4.33 | 4.8 | 5.80 | 4.63 | 4.63 |

### Vibrational spectra

Each element's spectrum is the power of the Fourier transform of its velocities, in overlapping windows of 4 ps, with the frequencies corrected for the time step. For comparison the 684 harmonic modes of the same box were found at 0 K by finite displacements, up to 6.2 THz, and none is imaginary beyond 0.3i THz. The difference between the two is from expansion and anharmonic motion.

The spectrum of Cu in 1/THz, smoothed by a Gaussian of σ = 0.15 THz, up to 6.9 THz and without the empty rows:

| THz | Harmonic | 300 K | 350 K | 400 K | 475 K | 525 K |
| --- | --- | --- | --- | --- | --- | --- |
| 0.12 | 0.010 | 0.015 | 0.016 | 0.017 | 0.048 | 0.096 |
| 0.38 | 0.037 | 0.049 | 0.049 | 0.052 | 0.117 | 0.162 |
| 0.62 | 0.070 | 0.107 | 0.107 | 0.107 | 0.203 | 0.247 |
| 0.88 | 0.130 | 0.188 | 0.186 | 0.184 | 0.277 | 0.302 |
| 1.12 | 0.217 | 0.270 | 0.270 | 0.269 | 0.320 | 0.303 |
| 1.38 | 0.239 | 0.301 | 0.323 | 0.316 | 0.298 | 0.258 |
| 1.62 | 0.298 | 0.264 | 0.298 | 0.276 | 0.236 | 0.203 |
| 1.88 | 0.220 | 0.185 | 0.206 | 0.191 | 0.175 | 0.164 |
| 2.12 | 0.069 | 0.137 | 0.138 | 0.151 | 0.134 | 0.139 |
| 2.38 | 0.074 | 0.147 | 0.142 | 0.152 | 0.122 | 0.126 |
| 2.62 | 0.194 | 0.167 | 0.159 | 0.149 | 0.121 | 0.118 |
| 2.88 | 0.204 | 0.166 | 0.156 | 0.134 | 0.119 | 0.118 |
| 3.12 | 0.099 | 0.148 | 0.142 | 0.123 | 0.119 | 0.117 |
| 3.38 | 0.244 | 0.131 | 0.122 | 0.118 | 0.122 | 0.108 |
| 3.62 | 0.102 | 0.132 | 0.115 | 0.122 | 0.131 | 0.113 |
| 3.88 | 0.044 | 0.148 | 0.130 | 0.136 | 0.142 | 0.126 |
| 4.12 | 0.120 | 0.177 | 0.161 | 0.161 | 0.147 | 0.133 |
| 4.38 | 0.315 | 0.213 | 0.195 | 0.188 | 0.152 | 0.135 |
| 4.62 | 0.354 | 0.242 | 0.221 | 0.222 | 0.162 | 0.136 |
| 4.88 | 0.088 | 0.240 | 0.225 | 0.240 | 0.154 | 0.143 |
| 5.12 | 0.404 | 0.184 | 0.188 | 0.198 | 0.134 | 0.139 |
| 5.38 | 0.319 | 0.114 | 0.130 | 0.136 | 0.112 | 0.114 |
| 5.62 | 0.131 | 0.071 | 0.088 | 0.093 | 0.088 | 0.088 |
| 5.88 | 0.015 | 0.046 | 0.057 | 0.061 | 0.069 | 0.067 |
| 6.12 | 0.000 | 0.030 | 0.037 | 0.041 | 0.054 | 0.051 |
| 6.38 | 0.000 | 0.022 | 0.026 | 0.028 | 0.042 | 0.044 |
| 6.62 | 0.000 | 0.017 | 0.019 | 0.022 | 0.035 | 0.036 |
| 6.88 | 0.000 | 0.013 | 0.015 | 0.018 | 0.028 | 0.029 |

The spectrum of Sr in 1/THz, smoothed by a Gaussian of σ = 0.15 THz, up to 6.9 THz and without the empty rows:

| THz | Harmonic | 300 K | 350 K | 400 K | 475 K | 525 K |
| --- | --- | --- | --- | --- | --- | --- |
| 0.12 | 0.014 | 0.020 | 0.024 | 0.025 | 0.041 | 0.048 |
| 0.38 | 0.041 | 0.065 | 0.072 | 0.078 | 0.101 | 0.110 |
| 0.62 | 0.091 | 0.140 | 0.151 | 0.151 | 0.172 | 0.178 |
| 0.88 | 0.149 | 0.200 | 0.216 | 0.214 | 0.201 | 0.207 |
| 1.12 | 0.209 | 0.215 | 0.233 | 0.233 | 0.200 | 0.210 |
| 1.38 | 0.197 | 0.198 | 0.208 | 0.202 | 0.196 | 0.207 |
| 1.62 | 0.190 | 0.181 | 0.172 | 0.163 | 0.175 | 0.181 |
| 1.88 | 0.165 | 0.153 | 0.137 | 0.133 | 0.136 | 0.141 |
| 2.12 | 0.089 | 0.122 | 0.117 | 0.117 | 0.115 | 0.120 |
| 2.38 | 0.133 | 0.140 | 0.132 | 0.129 | 0.136 | 0.128 |
| 2.62 | 0.180 | 0.189 | 0.173 | 0.160 | 0.180 | 0.167 |
| 2.88 | 0.329 | 0.215 | 0.206 | 0.179 | 0.215 | 0.220 |
| 3.12 | 0.161 | 0.254 | 0.228 | 0.213 | 0.255 | 0.268 |
| 3.38 | 0.209 | 0.340 | 0.291 | 0.298 | 0.305 | 0.308 |
| 3.62 | 0.509 | 0.366 | 0.342 | 0.350 | 0.324 | 0.307 |
| 3.88 | 0.307 | 0.319 | 0.330 | 0.347 | 0.304 | 0.283 |
| 4.12 | 0.326 | 0.297 | 0.306 | 0.342 | 0.282 | 0.260 |
| 4.38 | 0.433 | 0.238 | 0.252 | 0.270 | 0.239 | 0.206 |
| 4.62 | 0.189 | 0.130 | 0.156 | 0.154 | 0.151 | 0.143 |
| 4.88 | 0.035 | 0.068 | 0.082 | 0.081 | 0.082 | 0.094 |
| 5.12 | 0.020 | 0.044 | 0.047 | 0.045 | 0.049 | 0.054 |
| 5.38 | 0.014 | 0.029 | 0.029 | 0.027 | 0.032 | 0.031 |
| 5.62 | 0.004 | 0.020 | 0.020 | 0.019 | 0.023 | 0.025 |
| 5.88 | 0.001 | 0.014 | 0.015 | 0.015 | 0.017 | 0.020 |
| 6.12 | 0.000 | 0.009 | 0.013 | 0.011 | 0.013 | 0.015 |
| 6.38 | 0.000 | 0.007 | 0.010 | 0.008 | 0.010 | 0.011 |
| 6.62 | 0.000 | 0.005 | 0.008 | 0.007 | 0.007 | 0.008 |
| 6.88 | 0.000 | 0.004 | 0.005 | 0.005 | 0.005 | 0.007 |

The spectrum of I in 1/THz, smoothed by a Gaussian of σ = 0.15 THz, up to 6.9 THz and without the empty rows:

| THz | Harmonic | 300 K | 350 K | 400 K | 475 K | 525 K |
| --- | --- | --- | --- | --- | --- | --- |
| 0.12 | 0.024 | 0.036 | 0.041 | 0.042 | 0.051 | 0.068 |
| 0.38 | 0.086 | 0.106 | 0.112 | 0.114 | 0.130 | 0.156 |
| 0.62 | 0.148 | 0.189 | 0.199 | 0.199 | 0.228 | 0.256 |
| 0.88 | 0.211 | 0.282 | 0.293 | 0.296 | 0.320 | 0.327 |
| 1.12 | 0.334 | 0.387 | 0.388 | 0.395 | 0.394 | 0.366 |
| 1.38 | 0.434 | 0.427 | 0.425 | 0.430 | 0.408 | 0.369 |
| 1.62 | 0.478 | 0.390 | 0.393 | 0.390 | 0.364 | 0.338 |
| 1.88 | 0.373 | 0.331 | 0.327 | 0.322 | 0.302 | 0.284 |
| 2.12 | 0.275 | 0.271 | 0.263 | 0.261 | 0.242 | 0.229 |
| 2.38 | 0.264 | 0.213 | 0.210 | 0.206 | 0.193 | 0.189 |
| 2.62 | 0.189 | 0.161 | 0.160 | 0.155 | 0.152 | 0.155 |
| 2.88 | 0.109 | 0.119 | 0.118 | 0.114 | 0.117 | 0.126 |
| 3.12 | 0.038 | 0.093 | 0.090 | 0.091 | 0.100 | 0.110 |
| 3.38 | 0.071 | 0.091 | 0.083 | 0.089 | 0.099 | 0.109 |
| 3.62 | 0.101 | 0.118 | 0.108 | 0.113 | 0.114 | 0.116 |
| 3.88 | 0.170 | 0.162 | 0.164 | 0.160 | 0.147 | 0.132 |
| 4.12 | 0.230 | 0.161 | 0.168 | 0.160 | 0.148 | 0.138 |
| 4.38 | 0.122 | 0.097 | 0.100 | 0.097 | 0.105 | 0.111 |
| 4.62 | 0.032 | 0.050 | 0.050 | 0.051 | 0.066 | 0.074 |
| 4.88 | 0.028 | 0.042 | 0.041 | 0.042 | 0.047 | 0.053 |
| 5.12 | 0.050 | 0.046 | 0.043 | 0.045 | 0.043 | 0.046 |
| 5.38 | 0.041 | 0.053 | 0.049 | 0.052 | 0.048 | 0.045 |
| 5.62 | 0.070 | 0.056 | 0.054 | 0.054 | 0.050 | 0.048 |
| 5.88 | 0.054 | 0.048 | 0.047 | 0.046 | 0.042 | 0.045 |
| 6.12 | 0.048 | 0.029 | 0.027 | 0.028 | 0.028 | 0.033 |
| 6.38 | 0.011 | 0.012 | 0.011 | 0.012 | 0.014 | 0.018 |
| 6.62 | 0.000 | 0.005 | 0.005 | 0.005 | 0.007 | 0.009 |
| 6.88 | 0.000 | 0.002 | 0.003 | 0.003 | 0.004 | 0.005 |

The spectrum of Au in 1/THz, smoothed by a Gaussian of σ = 0.15 THz, up to 6.9 THz and without the empty rows:

| THz | Harmonic | 300 K | 350 K | 400 K | 475 K | 525 K |
| --- | --- | --- | --- | --- | --- | --- |
| 0.12 | 0.057 | 0.109 | 0.107 | 0.109 | 0.153 | 0.194 |
| 0.38 | 0.300 | 0.302 | 0.313 | 0.305 | 0.311 | 0.374 |
| 0.62 | 0.489 | 0.488 | 0.512 | 0.475 | 0.465 | 0.510 |
| 0.88 | 0.443 | 0.514 | 0.536 | 0.505 | 0.497 | 0.495 |
| 1.12 | 0.441 | 0.442 | 0.438 | 0.453 | 0.425 | 0.388 |
| 1.38 | 0.372 | 0.338 | 0.319 | 0.353 | 0.327 | 0.287 |
| 1.62 | 0.227 | 0.219 | 0.215 | 0.228 | 0.235 | 0.226 |
| 1.88 | 0.134 | 0.134 | 0.140 | 0.136 | 0.169 | 0.187 |
| 2.12 | 0.041 | 0.098 | 0.099 | 0.099 | 0.126 | 0.142 |
| 2.38 | 0.068 | 0.087 | 0.089 | 0.085 | 0.093 | 0.095 |
| 2.62 | 0.130 | 0.082 | 0.086 | 0.079 | 0.070 | 0.065 |
| 2.88 | 0.058 | 0.083 | 0.078 | 0.083 | 0.056 | 0.045 |
| 3.12 | 0.038 | 0.086 | 0.073 | 0.085 | 0.054 | 0.038 |
| 3.38 | 0.217 | 0.082 | 0.069 | 0.076 | 0.054 | 0.039 |
| 3.62 | 0.206 | 0.070 | 0.067 | 0.065 | 0.054 | 0.037 |
| 3.88 | 0.049 | 0.062 | 0.064 | 0.059 | 0.055 | 0.033 |
| 4.12 | 0.020 | 0.062 | 0.063 | 0.058 | 0.055 | 0.032 |
| 4.38 | 0.011 | 0.062 | 0.069 | 0.067 | 0.064 | 0.033 |
| 4.62 | 0.017 | 0.073 | 0.081 | 0.086 | 0.079 | 0.042 |
| 4.88 | 0.140 | 0.104 | 0.108 | 0.109 | 0.086 | 0.059 |
| 5.12 | 0.210 | 0.136 | 0.140 | 0.134 | 0.096 | 0.085 |
| 5.38 | 0.135 | 0.142 | 0.134 | 0.133 | 0.115 | 0.112 |
| 5.62 | 0.163 | 0.098 | 0.083 | 0.088 | 0.107 | 0.131 |
| 5.88 | 0.020 | 0.042 | 0.037 | 0.040 | 0.075 | 0.119 |
| 6.12 | 0.000 | 0.017 | 0.016 | 0.019 | 0.046 | 0.074 |
| 6.38 | 0.000 | 0.009 | 0.009 | 0.010 | 0.025 | 0.033 |
| 6.62 | 0.000 | 0.005 | 0.005 | 0.006 | 0.014 | 0.013 |
| 6.88 | 0.000 | 0.003 | 0.004 | 0.004 | 0.008 | 0.007 |

The spectrum of Hg in 1/THz, smoothed by a Gaussian of σ = 0.15 THz, up to 6.9 THz and without the empty rows:

| THz | Harmonic | 300 K | 350 K | 400 K | 475 K | 525 K |
| --- | --- | --- | --- | --- | --- | --- |
| 0.12 | 0.077 | 0.172 | 0.183 | 0.182 | 0.230 | 0.268 |
| 0.38 | 0.495 | 0.536 | 0.546 | 0.537 | 0.556 | 0.555 |
| 0.62 | 0.884 | 0.789 | 0.791 | 0.787 | 0.758 | 0.706 |
| 0.88 | 0.717 | 0.677 | 0.672 | 0.686 | 0.649 | 0.596 |
| 1.12 | 0.467 | 0.449 | 0.448 | 0.451 | 0.436 | 0.412 |
| 1.38 | 0.303 | 0.268 | 0.277 | 0.264 | 0.261 | 0.248 |
| 1.62 | 0.173 | 0.147 | 0.153 | 0.142 | 0.144 | 0.136 |
| 1.88 | 0.067 | 0.076 | 0.075 | 0.070 | 0.074 | 0.076 |
| 2.12 | 0.035 | 0.044 | 0.045 | 0.042 | 0.043 | 0.048 |
| 2.38 | 0.038 | 0.032 | 0.032 | 0.032 | 0.035 | 0.038 |
| 2.62 | 0.017 | 0.024 | 0.023 | 0.025 | 0.032 | 0.034 |
| 2.88 | 0.004 | 0.017 | 0.018 | 0.019 | 0.027 | 0.032 |
| 3.12 | 0.001 | 0.012 | 0.013 | 0.014 | 0.023 | 0.029 |
| 3.38 | 0.001 | 0.009 | 0.010 | 0.011 | 0.020 | 0.028 |
| 3.62 | 0.001 | 0.008 | 0.009 | 0.010 | 0.018 | 0.028 |
| 3.88 | 0.001 | 0.007 | 0.008 | 0.009 | 0.017 | 0.029 |
| 4.12 | 0.003 | 0.007 | 0.009 | 0.009 | 0.017 | 0.030 |
| 4.38 | 0.002 | 0.008 | 0.010 | 0.010 | 0.020 | 0.034 |
| 4.62 | 0.001 | 0.011 | 0.012 | 0.013 | 0.026 | 0.039 |
| 4.88 | 0.000 | 0.021 | 0.018 | 0.020 | 0.036 | 0.048 |
| 5.12 | 0.002 | 0.046 | 0.034 | 0.042 | 0.055 | 0.059 |
| 5.38 | 0.038 | 0.094 | 0.084 | 0.095 | 0.086 | 0.073 |
| 5.62 | 0.179 | 0.156 | 0.157 | 0.153 | 0.115 | 0.091 |
| 5.88 | 0.223 | 0.172 | 0.166 | 0.163 | 0.113 | 0.098 |
| 6.12 | 0.210 | 0.110 | 0.098 | 0.104 | 0.075 | 0.079 |
| 6.38 | 0.048 | 0.042 | 0.037 | 0.038 | 0.034 | 0.047 |
| 6.62 | 0.001 | 0.013 | 0.013 | 0.012 | 0.013 | 0.021 |
| 6.88 | 0.000 | 0.005 | 0.005 | 0.005 | 0.005 | 0.008 |

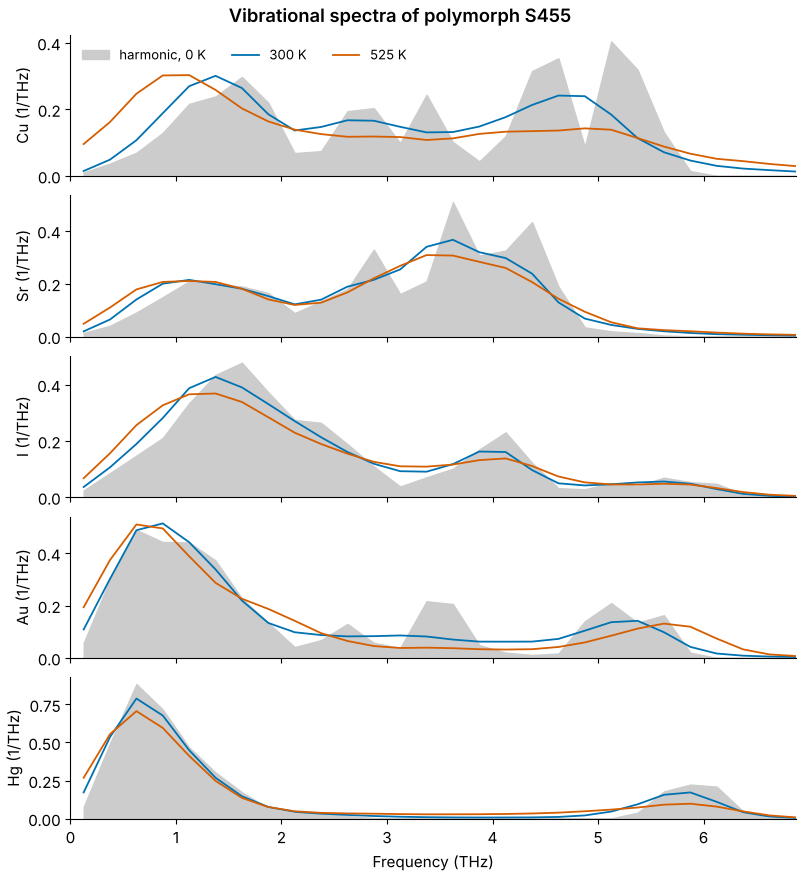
Each element's vibrational spectrum in polymorph S455, from its velocities at 300 and 525 K, over the harmonic spectrum of the same box at 0 K (grey). Each curve has an area of 1.

Each element's mean frequency is the first moment of its spectrum before smoothing, from 0.2 THz to a quarter above the highest harmonic mode. Broad tails count in it, so it can rise while the peaks fall. The table has it in THz, with the error from the scatter between parts of the run, and its change from the harmonic one.

| Element | Harmonic | 300 K | 350 K | 400 K | 475 K | 525 K |
| --- | --- | --- | --- | --- | --- | --- |
| Cu | 3.32 | 3.07 ± 0.02 (−7.4%) | 3.06 ± 0.06 (−7.8%) | 3.11 ± 0.04 (−6.3%) | 2.89 ± 0.03 (−12.9%) | 2.82 ± 0.04 (−15.2%) |
| Sr | 3.00 | 2.90 ± 0.03 (−3.1%) | 2.91 ± 0.05 (−2.8%) | 2.93 ± 0.06 (−2.2%) | 2.89 ± 0.04 (−3.6%) | 2.85 ± 0.05 (−4.9%) |
| I | 2.37 | 2.30 ± 0.01 (−3.0%) | 2.28 ± 0.01 (−3.9%) | 2.27 ± 0.02 (−4.1%) | 2.26 ± 0.02 (−4.6%) | 2.28 ± 0.01 (−4.0%) |
| Au | 2.18 | 2.09 ± 0.03 (−4.0%) | 2.06 ± 0.06 (−5.5%) | 2.08 ± 0.06 (−4.3%) | 2.11 ± 0.05 (−3.4%) | 2.05 ± 0.06 (−5.9%) |
| Hg | 1.78 | 1.75 ± 0.07 (−1.5%) | 1.70 ± 0.02 (−4.1%) | 1.73 ± 0.06 (−2.7%) | 1.66 ± 0.06 (−6.7%) | 1.73 ± 0.03 (−2.7%) |

